# Simulated properties of RbXeF3, polymorph S11

The nominal charges in RbXeF3 are Rb +1, Xe +2 and F -1. A structure search gave the polymorphs and their orderings their names. “The learned potential” is the interatomic potential of that search. PET-MAD and PET-OMat are open learned potentials, and are named wherever they're used. Our DFT code, like VASP, is a plane-wave DFT code. These logs supplement a report on the compound, whose other calculations supply the inputs that aren't derived here.

S11, an ordered state, as relaxed in r²SCAN+rVV10 with no U, in fractional coordinates:
P-1; a 4.285, b 5.448, c 9.389, α 90.3, β 90.6, γ 92.5
Rb 2i 0.252 0.751 0.592
Xe 2i 0.246 0.747 0.154
F 2i 0.252 0.251 0.584
F 2i 0.985 0.047 0.152
F 2i 0.495 0.553 0.850
Rb has 6 F at 2.71–2.85 Å; Xe has 2 F at 2.02 Å.
By those neighbours, the Rb polyhedra share corners and edges with one another and form sheets; no two Xe share an anion. All the bonds between cations and anions together form sheets.

A calculation below may use another cell or other axes, or relax the structure again.

## Vibrations at the zone centre, in DFT: polymorph S11 of RbXeF3

### The relaxed cell

Frequencies are curvatures of the energy at its minimum, and a low one moves a lot with a small error in the structure. So the cell and the atoms were relaxed again with the settings that give the forces: r²SCAN+rVV10 in our DFT code, with projector-augmented waves up to 500 eV and a mesh of 6×4×3 k-points through Γ. All the runs here are without spin polarisation or spin–orbit coupling. Our DFT code's steps follow, between which the energy can also shift slightly as the basis follows the cell. The aim was forces under 0.004 eV/Å and stresses under 0.01 GPa.

| Step | Energy above the lowest (meV/atom) | Largest force component (eV/Å) | Pressure (GPa) |
| --- | --- | --- | --- |
| 1 | 0.156 | 0.0545 | -0.188 |
| 2 | 0.096 | 0.0201 | 0.010 |
| 3 | 0.083 | 0.0049 | -0.016 |
| 4 | 0.081 | 0.0024 | -0.001 |
| 5 | 0.077 | 0.0020 | 0.000 |
| 6 | 0.028 | 0.0029 | 0.003 |
| 7 | 0.004 | 0.0024 | 0.002 |
| 8 | 0.000 | 0.0008 | 0.003 |

The volume went from 21.898 to 21.778 Å³ per atom. The total energy at rest is -2222.9952 eV per atom, which compares only with runs of the same build and settings. The space group is P-1 and the point group -1. The gap on this mesh is 2.33 eV. The primitive cell that it returned, averaged over that symmetry, has these vectors, as rows in Å. They fix the Cartesian axes x, y and z of every tensor below:

```
 4.2785   0.0028  -0.0880
-0.2364   5.4462  -0.0608
-0.2936  -0.1670   9.3540
```

| Atom | Fractional coordinates in the primitive cell |
| --- | --- |
| F1 | 0.25812 0.25463 0.58443 |
| F2 | 0.74188 0.74537 0.41557 |
| F3 | 0.96302 0.03522 0.15297 |
| F4 | 0.03698 0.96478 0.84703 |
| F5 | 0.52162 0.56658 0.85275 |
| F6 | 0.47838 0.43342 0.14725 |
| Rb1 | 0.26192 0.75465 0.59271 |
| Rb2 | 0.73808 0.24535 0.40729 |
| Xe1 | 0.22258 0.73534 0.15331 |
| Xe2 | 0.77742 0.26466 0.84669 |

### Displaced cells and force constants

Each atom that symmetry doesn't relate to an earlier one was moved by 0.015 Å, in as many directions as its site's symmetry needs, and in both senses unless symmetry turns one into the other. That takes 30 cells, where there would be 60 without symmetry. Our DFT code returned these energies in eV (at zero smearing) and forces along x, y and z in eV/Å, with the shifts in Å:

```
at rest; energy -22229.951593
F1 -0.00068 0.00041 -0.00037
F2 0.00068 -0.00041 0.00037
F3 -0.00074 -0.00075 -0.00011
F4 0.00074 0.00075 0.00011
F5 -0.00002 -0.00034 0.00034
F6 0.00002 0.00034 -0.00034
Rb1 -0.00016 -0.00036 -0.00080
Rb2 0.00016 0.00036 0.00080
Xe1 0.00003 0.00025 0.00014
Xe2 -0.00003 -0.00025 -0.00014

F1 moved by 0.01500 0.00001 -0.00031; energy -22229.951374
F1 -0.02853 0.00172 0.00018
F2 0.00161 -0.00003 0.00045
F3 -0.00060 -0.00110 -0.00056
F4 0.00297 -0.00065 0.00034
F5 0.00185 -0.00154 -0.00018
F6 0.00016 -0.00003 0.00013
Rb1 -0.00002 -0.00237 -0.00077
Rb2 0.02430 0.00155 -0.00033
Xe1 -0.00017 0.00034 0.00006
Xe2 -0.00158 0.00211 0.00069

F1 moved by -0.01500 -0.00001 0.00031; energy -22229.951394
F1 0.02718 -0.00088 0.00023
F2 -0.00024 -0.00079 0.00034
F3 -0.00088 -0.00042 0.00033
F4 -0.00144 0.00212 -0.00014
F5 -0.00193 0.00090 0.00083
F6 -0.00014 0.00072 -0.00081
Rb1 -0.00031 0.00164 -0.00086
Rb2 -0.02401 -0.00084 0.00062
Xe1 0.00023 0.00016 0.00020
Xe2 0.00154 -0.00261 -0.00075

F1 moved by -0.00065 0.01498 -0.00017; energy -22229.951307
F1 0.00186 -0.03850 0.00012
F2 0.00102 0.00220 0.00023
F3 -0.00077 -0.00057 -0.00022
F4 0.00274 0.00004 -0.00153
F5 0.00207 -0.00113 0.00195
F6 -0.00004 0.00048 -0.00020
Rb1 -0.00054 0.02992 -0.00109
Rb2 -0.00119 0.00288 0.00091
Xe1 0.00035 -0.00055 0.00015
Xe2 -0.00550 0.00525 -0.00032

F1 moved by 0.00065 -0.01498 0.00017; energy -22229.951294
F1 -0.00324 0.03928 -0.00116
F2 0.00034 -0.00302 0.00038
F3 -0.00072 -0.00091 0.00001
F4 -0.00131 0.00151 0.00180
F5 -0.00205 0.00042 -0.00123
F6 0.00008 0.00018 -0.00047
Rb1 0.00023 -0.03061 -0.00042
Rb2 0.00152 -0.00215 0.00085
Xe1 -0.00029 0.00106 0.00016
Xe2 0.00544 -0.00575 0.00009

F1 moved by -0.00047 -0.00027 0.01499; energy -22229.951355
F1 -0.00056 0.00134 -0.03132
F2 0.00066 -0.00056 -0.00152
F3 -0.00081 0.00006 0.00419
F4 0.00160 -0.00237 0.00395
F5 -0.00092 0.00275 0.00403
F6 -0.00003 0.00000 0.00384
Rb1 -0.00001 -0.00103 0.00850
Rb2 -0.00048 0.00045 0.01882
Xe1 0.00010 -0.00016 -0.00728
Xe2 0.00044 -0.00048 -0.00322

F1 moved by 0.00047 0.00027 -0.01499; energy -22229.951364
F1 -0.00094 -0.00049 0.03084
F2 0.00071 -0.00026 0.00236
F3 -0.00069 -0.00156 -0.00440
F4 -0.00011 0.00380 -0.00367
F5 0.00088 -0.00335 -0.00330
F6 0.00007 0.00067 -0.00450
Rb1 -0.00032 0.00030 -0.01013
Rb2 0.00092 0.00026 -0.01787
Xe1 -0.00004 0.00066 0.00753
Xe2 -0.00049 -0.00003 0.00315

F3 moved by 0.01500 0.00001 -0.00031; energy -22229.950905
F1 -0.00054 0.00039 -0.00052
F2 0.00290 0.00176 0.00127
F3 -0.09125 0.09548 0.00758
F4 0.00103 -0.00024 0.00022
F5 0.00129 -0.00203 -0.00034
F6 0.00071 -0.01985 0.00041
Rb1 -0.00004 -0.00050 -0.00116
Rb2 0.00006 0.00034 -0.00341
Xe1 0.08730 -0.07765 -0.00442
Xe2 -0.00148 0.00230 0.00038

F3 moved by -0.01500 -0.00001 0.00031; energy -22229.950937
F1 -0.00083 0.00043 -0.00023
F2 -0.00153 -0.00257 -0.00050
F3 0.08783 -0.09250 -0.00791
F4 0.00047 0.00173 0.00003
F5 -0.00132 0.00134 0.00099
F6 -0.00069 0.02014 -0.00108
Rb1 -0.00028 -0.00023 -0.00043
Rb2 0.00026 0.00044 0.00509
Xe1 -0.08529 0.07398 0.00469
Xe2 0.00137 -0.00275 -0.00065

F3 moved by -0.00065 0.01498 -0.00017; energy -22229.950421
F1 -0.00101 0.00057 0.00038
F2 -0.00085 -0.00130 -0.00289
F3 0.09345 -0.15021 -0.00163
F4 -0.00026 0.00175 -0.00056
F5 -0.00204 0.00196 0.00086
F6 -0.01985 0.02160 -0.00124
Rb1 -0.00026 -0.00003 -0.00010
Rb2 -0.00061 -0.00067 0.00437
Xe1 -0.07073 0.13016 0.00164
Xe2 0.00215 -0.00384 -0.00084

F3 moved by 0.00065 -0.01498 0.00017; energy -22229.950400
F1 -0.00036 0.00024 -0.00113
F2 0.00225 0.00052 0.00357
F3 -0.10222 0.15691 0.00136
F4 0.00177 -0.00030 0.00085
F5 0.00201 -0.00264 -0.00021
F6 0.02061 -0.02129 0.00053
Rb1 -0.00006 -0.00071 -0.00149
Rb2 0.00088 0.00147 -0.00270
Xe1 0.07740 -0.13766 -0.00132
Xe2 -0.00228 0.00345 0.00054

F3 moved by -0.00047 -0.00027 0.01499; energy -22229.951316
F1 -0.00104 0.00033 0.00391
F2 0.00091 -0.00212 0.00421
F3 0.00790 -0.00323 -0.03672
F4 0.00096 0.00015 0.00551
F5 0.00034 -0.00110 0.00244
F6 -0.00123 0.00250 -0.01776
Rb1 -0.00022 -0.00043 -0.00434
Rb2 -0.00420 0.00420 0.00880
Xe1 -0.00237 -0.00184 0.03485
Xe2 -0.00105 0.00153 -0.00090

F3 moved by 0.00047 0.00027 -0.01499; energy -22229.951319
F1 -0.00033 0.00050 -0.00464
F2 0.00037 0.00121 -0.00343
F3 -0.00836 0.00053 0.03638
F4 0.00053 0.00139 -0.00562
F5 -0.00041 0.00047 -0.00176
F6 0.00127 -0.00186 0.01708
Rb1 -0.00011 -0.00028 0.00274
Rb2 0.00426 -0.00322 -0.00669
Xe1 0.00176 0.00335 -0.03454
Xe2 0.00102 -0.00209 0.00048

F5 moved by 0.01500 0.00001 -0.00031; energy -22229.950925
F1 0.00120 0.00252 -0.00126
F2 0.00083 -0.00047 0.00025
F3 0.00058 -0.00273 0.00024
F4 0.00140 -0.01964 -0.00112
F5 -0.08936 0.09451 -0.00028
F6 0.00090 -0.00042 -0.00191
Rb1 -0.00043 -0.00001 0.00290
Rb2 0.00030 0.00021 0.00135
Xe1 -0.00217 0.00307 -0.00044
Xe2 0.08675 -0.07704 0.00027

F5 moved by -0.01500 -0.00001 0.00031; energy -22229.950935
F1 -0.00256 -0.00169 0.00049
F2 0.00054 -0.00035 0.00051
F3 -0.00207 0.00122 -0.00043
F4 0.00007 0.02076 0.00134
F5 0.08746 -0.09079 0.00113
F6 -0.00084 0.00111 0.00121
Rb1 0.00011 -0.00067 -0.00455
Rb2 0.00002 0.00051 0.00024
Xe1 0.00221 -0.00254 0.00073
Xe2 -0.08494 0.07245 -0.00066

F5 moved by -0.00065 0.01498 -0.00017; energy -22229.950426
F1 -0.00190 -0.00047 0.00265
F2 0.00028 -0.00028 -0.00002
F3 -0.00248 0.00153 -0.00093
F4 -0.01888 0.02206 0.00229
F5 0.09292 -0.14991 -0.00022
F6 -0.00075 0.00077 -0.00068
Rb1 -0.00071 -0.00152 -0.00434
Rb2 0.00005 0.00065 -0.00006
Xe1 0.00175 -0.00241 -0.00020
Xe2 -0.07027 0.12958 0.00152

F5 moved by 0.00065 -0.01498 0.00017; energy -22229.950394
F1 0.00057 0.00134 -0.00333
F2 0.00107 -0.00054 0.00076
F3 0.00102 -0.00306 0.00075
F4 0.02110 -0.02092 -0.00208
F5 -0.10020 0.15753 0.00137
F6 0.00084 -0.00013 -0.00006
Rb1 0.00034 0.00087 0.00268
Rb2 0.00028 0.00006 0.00166
Xe1 -0.00177 0.00305 0.00048
Xe2 0.07674 -0.13819 -0.00223

F5 moved by -0.00047 -0.00027 0.01499; energy -22229.951327
F1 -0.00119 0.00193 0.00327
F2 0.00124 -0.00020 0.00457
F3 -0.00140 -0.00018 0.00198
F4 0.00147 -0.00005 -0.01728
F5 0.00021 -0.00235 -0.03579
F6 -0.00146 0.00003 0.00648
Rb1 0.00363 -0.00373 0.00628
Rb2 0.00005 0.00039 -0.00277
Xe1 0.00101 -0.00254 -0.00168
Xe2 -0.00355 0.00669 0.03494

F5 moved by 0.00047 0.00027 -0.01499; energy -22229.951317
F1 -0.00025 -0.00118 -0.00403
F2 0.00012 -0.00062 -0.00383
F3 -0.00013 -0.00128 -0.00221
F4 0.00002 0.00153 0.01754
F5 0.00086 0.00062 0.03644
F6 0.00141 0.00060 -0.00681
Rb1 -0.00422 0.00324 -0.00838
Rb2 0.00026 0.00034 0.00437
Xe1 -0.00091 0.00296 0.00207
Xe2 0.00283 -0.00621 -0.03515

Rb1 moved by 0.01500 0.00001 -0.00031; energy -22229.951343
F1 -0.00054 0.00006 -0.00043
F2 0.02483 -0.00073 -0.00063
F3 -0.00062 -0.00086 -0.00008
F4 0.00063 -0.00010 -0.00425
F5 -0.00028 -0.00078 0.00413
F6 0.00015 0.00024 -0.00036
Rb1 -0.03318 0.00365 0.00091
Rb2 0.00487 0.00096 0.00065
Xe1 -0.00078 0.00057 0.00006
Xe2 0.00493 -0.00302 -0.00001

Rb1 moved by -0.01500 -0.00001 0.00031; energy -22229.951347
F1 -0.00082 0.00076 -0.00035
F2 -0.02350 -0.00011 0.00002
F3 -0.00087 -0.00065 -0.00012
F4 0.00084 0.00165 0.00457
F5 0.00026 0.00007 -0.00338
F6 -0.00011 0.00043 -0.00030
Rb1 0.03290 -0.00437 -0.00132
Rb2 -0.00455 -0.00024 0.00091
Xe1 0.00084 -0.00007 0.00019
Xe2 -0.00500 0.00252 -0.00022

Rb1 moved by -0.00065 0.01498 -0.00017; energy -22229.951197
F1 -0.00273 0.03059 -0.00071
F2 0.00083 0.00217 0.00036
F3 -0.00088 -0.00041 -0.00014
F4 0.00079 -0.00025 0.00394
F5 0.00024 -0.00153 -0.00336
F6 -0.00014 0.00063 -0.00027
Rb1 0.00531 -0.05225 -0.00066
Rb2 0.00055 0.01171 0.00060
Xe1 0.00054 -0.00102 0.00012
Xe2 -0.00451 0.01037 0.00011

Rb1 moved by 0.00065 -0.01498 0.00017; energy -22229.951207
F1 0.00135 -0.02980 -0.00011
F2 0.00053 -0.00299 0.00041
F3 -0.00062 -0.00107 -0.00008
F4 0.00063 0.00181 -0.00363
F5 -0.00021 0.00080 0.00413
F6 0.00018 0.00002 -0.00041
Rb1 -0.00562 0.05156 -0.00113
Rb2 -0.00023 -0.01099 0.00084
Xe1 -0.00048 0.00153 0.00021
Xe2 0.00446 -0.01087 -0.00024

Rb1 moved by -0.00047 -0.00027 0.01499; energy -22229.951207
F1 -0.00041 -0.00033 0.00900
F2 -0.00014 -0.00023 0.01839
F3 -0.00118 -0.00012 -0.00365
F4 -0.00349 0.00439 0.00813
F5 0.00401 -0.00369 0.00794
F6 0.00050 -0.00054 -0.00391
Rb1 0.00084 0.00010 -0.05075
Rb2 -0.00013 0.00002 0.00045
Xe1 0.00008 0.00043 0.01107
Xe2 -0.00007 -0.00003 0.00333

Rb1 moved by 0.00047 0.00027 -0.01499; energy -22229.951234
F1 -0.00095 0.00116 -0.00964
F2 0.00162 -0.00062 -0.01829
F3 -0.00031 -0.00139 0.00343
F4 0.00469 -0.00259 -0.00736
F5 -0.00376 0.00276 -0.00673
F6 -0.00047 0.00122 0.00323
Rb1 -0.00128 -0.00086 0.04855
Rb2 0.00046 0.00072 0.00127
Xe1 -0.00002 0.00007 -0.01085
Xe2 0.00001 -0.00048 -0.00360

Xe1 moved by 0.01500 0.00001 -0.00031; energy -22229.950259
F1 -0.00088 0.00072 -0.00016
F2 -0.00087 -0.00594 0.00077
F3 0.08461 -0.06871 -0.00139
F4 -0.00071 0.00291 -0.00093
F5 -0.00216 0.00134 0.00127
F6 0.08674 -0.07170 -0.00282
Rb1 -0.00098 0.00011 -0.00098
Rb2 0.00512 -0.00390 0.00079
Xe1 -0.17787 0.15339 0.00288
Xe2 0.00699 -0.00822 0.00059

Xe1 moved by -0.01500 -0.00001 0.00031; energy -22229.950258
F1 -0.00049 0.00010 -0.00060
F2 0.00226 0.00512 0.00000
F3 -0.08810 0.07186 0.00125
F4 0.00220 -0.00139 0.00112
F5 0.00214 -0.00203 -0.00065
F6 -0.08481 0.06783 0.00210
Rb1 0.00065 -0.00083 -0.00059
Rb2 -0.00480 0.00463 0.00085
Xe1 0.17797 -0.15297 -0.00263
Xe2 -0.00702 0.00769 -0.00085

Xe1 moved by -0.00065 0.01498 -0.00017; energy -22229.949363
F1 -0.00059 -0.00041 -0.00071
F2 0.00309 0.00543 0.00029
F3 -0.08390 0.13690 -0.00316
F4 0.00336 -0.00285 0.00199
F5 0.00283 -0.00304 -0.00237
F6 -0.07493 0.12994 0.00555
Rb1 0.00020 -0.00164 -0.00078
Rb2 -0.00282 0.01105 0.00112
Xe1 0.16104 -0.29095 -0.00323
Xe2 -0.00829 0.01558 0.00130

Xe1 moved by 0.00065 -0.01498 0.00017; energy -22229.949355
F1 -0.00077 0.00123 -0.00003
F2 -0.00173 -0.00626 0.00034
F3 0.07540 -0.13032 0.00285
F4 -0.00188 0.00434 -0.00177
F5 -0.00287 0.00238 0.00309
F6 0.08193 -0.13749 -0.00671
Rb1 -0.00052 0.00092 -0.00087
Rb2 0.00315 -0.01032 0.00054
Xe1 -0.16088 0.29161 0.00421
Xe2 0.00818 -0.01610 -0.00166

Xe1 moved by -0.00047 -0.00027 0.01499; energy -22229.951001
F1 -0.00090 0.00032 -0.00777
F2 0.00135 -0.00055 -0.00269
F3 -0.00585 0.00061 0.03451
F4 0.00122 0.00011 -0.00067
F5 -0.00059 -0.00075 -0.00163
F6 -0.00025 0.00271 0.03472
Rb1 0.00002 -0.00027 0.01020
Rb2 0.00023 0.00052 0.00419
Xe1 0.00400 -0.00401 -0.07895
Xe2 0.00076 0.00132 0.00808

Xe1 moved by 0.00047 0.00027 -0.01499; energy -22229.950996
F1 -0.00047 0.00050 0.00705
F2 0.00003 -0.00027 0.00367
F3 0.00455 -0.00254 -0.03483
F4 0.00022 0.00147 0.00070
F5 0.00062 0.00004 0.00214
F6 0.00010 -0.00162 -0.03540
Rb1 -0.00034 -0.00045 -0.01173
Rb2 0.00009 0.00019 -0.00274
Xe1 -0.00395 0.00454 0.07948
Xe2 -0.00086 -0.00185 -0.00834
```

The force constants are Φ(iα, jβ) = −ΔF(jβ)/Δu(iα), with the forces at rest taken off. In the first cell the force on F1 changes by -0.02785 eV/Å along its shift, so its spring that way is 0.02785/0.015 = 1.857 eV/Å² from this one sense. The two senses are averaged, and symmetry supplies the other atoms.

An exact Φ is symmetric, and each row sums to zero over the atoms, since moving the whole crystal costs nothing. The raw one is asymmetric by 0.00073 eV/Å² in root mean square and 0.0068 at most, and its sums miss zero by up to 4.2e-05. Both faults were taken out. That repair, weighted by the masses and applied to a mode's eigenvector, measures the mode's noise, which is taken as no less than the root-mean-square asymmetry divided by the mode's mean mass, weighted by the squared displacements. For the lowest mode its size is 1.33e-05 eV/Å²/amu, which is worth 521.47 × √1.33e-05 = 1.9 cm⁻¹. A mode whose frequency is under its own noise can't be told from zero.

Each site's own block of Φ gives the springs that hold it when all other atoms stand still, and the frequencies at which it would rattle alone:

| Site | Atoms | Principal springs (eV/Å²) | Lone frequencies (cm⁻¹) |
| --- | --- | --- | --- |
| F1 | 2 | 1.84 2.08 2.60 | 162 173 193 |
| F3 | 2 | 1.30 2.50 14.57 | 136 189 457 |
| F5 | 2 | 1.42 2.43 14.46 | 142 186 455 |
| Rb1 | 2 | 2.15 3.31 3.51 | 83 103 106 |
| Xe1 | 2 | 4.59 5.30 26.27 | 97 105 233 |

### The modes

Dividing Φ by the square roots of the two masses gives the dynamical matrix, whose eigenvalues are the squared frequencies. Three are the crystal's rigid translations, which leaves 27 optical modes. The matrix was first split by the point group's representations, so that each mode has a label however close two frequencies lie. By symmetry the optical modes are 15Ag, allowed in Raman spectra alone; 12Au, allowed in infrared spectra alone.

For the highest mode the eigenvalue is 0.8877 eV/Å²/amu, and 521.47 × √0.8877 = 491.3 cm⁻¹. These are transverse frequencies, without the field of a long polar wave. The number of atoms that take part is the inverse of the sum of the squares of their shares of the kinetic energy.

| Mode | cm⁻¹ | THz | Symmetry | Allowed in | Atoms taking part | Kinetic energy and motion |
| --- | --- | --- | --- | --- | --- | --- |
| 1 | 23.6 | 0.71 | Ag | Raman | 3.3 | Xe 76%, F 24%; shifts XeF₂ groups |
| 2 | 25.0 | 0.75 | Au | infrared | 5.7 | Rb 51%, Xe 28%, F 21% |
| 3 | 50.4 | 1.51 | Ag | Raman | 3.1 | Rb 78%, F 18% |
| 4 | 54.4 | 1.63 | Ag | Raman | 4.3 | Xe 66%, F 24%; shifts XeF₂ groups |
| 5 | 56.8 | 1.70 | Au | infrared | 5.8 | Rb 50%, Xe 28%, F 22% |
| 6 | 72.4 | 2.17 | Ag | Raman | 3.1 | Xe 80%; shifts XeF₂ groups |
| 7 | 78.8 | 2.36 | Au | infrared | 6.4 | Rb 42%, Xe 33%, F 24% |
| 8 | 90.7 | 2.72 | Ag | Raman | 6.2 | F 79%, Rb 18%; turns XeF₂ groups |
| 9 | 93.5 | 2.80 | Ag | Raman | 2.8 | Rb 83% |
| 10 | 94.6 | 2.84 | Au | infrared | 5.0 | F 91%; turns XeF₂ groups |
| 11 | 95.0 | 2.85 | Ag | Raman | 4.4 | Rb 65%, F 29% |
| 12 | 120.2 | 3.60 | Au | infrared | 4.8 | F 94%; turns XeF₂ groups |
| 13 | 149.6 | 4.49 | Ag | Raman | 4.6 | F 96%; turns XeF₂ groups |
| 14 | 169.9 | 5.09 | Ag | Raman | 2.3 | F 94% |
| 15 | 173.3 | 5.20 | Au | infrared | 2.9 | F 83%, Rb 17% |
| 16 | 179.4 | 5.38 | Ag | Raman | 2.8 | F 83%, Rb 16% |
| 17 | 180.1 | 5.40 | Au | infrared | 4.9 | F 76%, Rb 22% |
| 18 | 198.4 | 5.95 | Au | infrared | 8.3 | F 80%; bends XeF₂ groups |
| 19 | 199.6 | 5.98 | Ag | Raman | 7.3 | F 78%, Xe 20%; bends XeF₂ groups |
| 20 | 208.4 | 6.25 | Au | infrared | 6.3 | F 82% |
| 21 | 213.7 | 6.41 | Ag | Raman | 3.5 | F 85% |
| 22 | 238.1 | 7.14 | Au | infrared | 7.1 | F 87%; bends XeF₂ groups |
| 23 | 257.9 | 7.73 | Ag | Raman | 5.0 | F 88%; bends XeF₂ groups |
| 24 | 470.9 | 14.12 | Au | infrared | 5.7 | F 77%, Xe 23%; stretches Xe–F out of phase |
| 25 | 484.2 | 14.52 | Ag | Raman | 4.0 | F 79%, Xe 21%; stretches Xe–F out of phase |
| 26 | 487.5 | 14.61 | Ag | Raman | 3.2 | F 98%; stretches Xe–F symmetrically |
| 27 | 491.3 | 14.73 | Au | infrared | 4.0 | F 100%; stretches Xe–F symmetrically |

The eigenvectors of the lowest and highest modes follow, weighted by mass and of unit length, with one partner of any degenerate set:

| Atom | 24 cm⁻¹ (Ag) | 25 cm⁻¹ (Au) | 50 cm⁻¹ (Ag) | 487 cm⁻¹ (Ag) | 491 cm⁻¹ (Au) |
| --- | --- | --- | --- | --- | --- |
| F1 | 0.018 0.010 0.000 | 0.194 0.101 -0.009 | 0.277 -0.008 -0.013 | 0.004 0.005 0.015 | 0.001 0.001 0.012 |
| F2 | -0.018 -0.010 0.000 | 0.194 0.101 -0.009 | -0.277 0.008 0.013 | -0.004 -0.005 -0.015 | 0.001 0.001 0.012 |
| F3 | -0.213 -0.132 -0.024 | -0.142 -0.074 -0.084 | -0.014 -0.067 -0.069 | 0.360 -0.499 -0.020 | -0.297 0.418 0.017 |
| F4 | 0.213 0.132 0.024 | -0.142 -0.074 -0.084 | 0.014 0.067 0.069 | -0.360 0.499 0.020 | -0.297 0.418 0.017 |
| F5 | 0.201 0.124 0.003 | -0.122 -0.062 0.084 | -0.040 0.031 -0.051 | 0.185 -0.271 0.009 | 0.279 -0.398 0.003 |
| F6 | -0.201 -0.124 -0.003 | -0.122 -0.062 0.084 | 0.040 -0.031 0.051 | -0.185 0.271 -0.009 | 0.279 -0.398 0.003 |
| Rb1 | 0.002 0.016 0.013 | 0.459 0.205 -0.009 | -0.624 -0.052 0.014 | 0.000 0.001 -0.008 | 0.000 0.000 -0.012 |
| Rb2 | -0.002 -0.016 -0.013 | 0.459 0.205 -0.009 | 0.624 0.052 -0.014 | 0.000 -0.001 0.008 | 0.000 0.000 -0.012 |
| Xe1 | -0.534 -0.309 -0.011 | -0.343 -0.152 0.010 | 0.080 -0.099 -0.021 | -0.065 0.090 0.006 | 0.006 -0.007 -0.002 |
| Xe2 | 0.534 0.309 0.011 | -0.343 -0.152 0.010 | -0.080 0.099 0.021 | 0.065 -0.090 -0.006 | 0.006 -0.007 -0.002 |

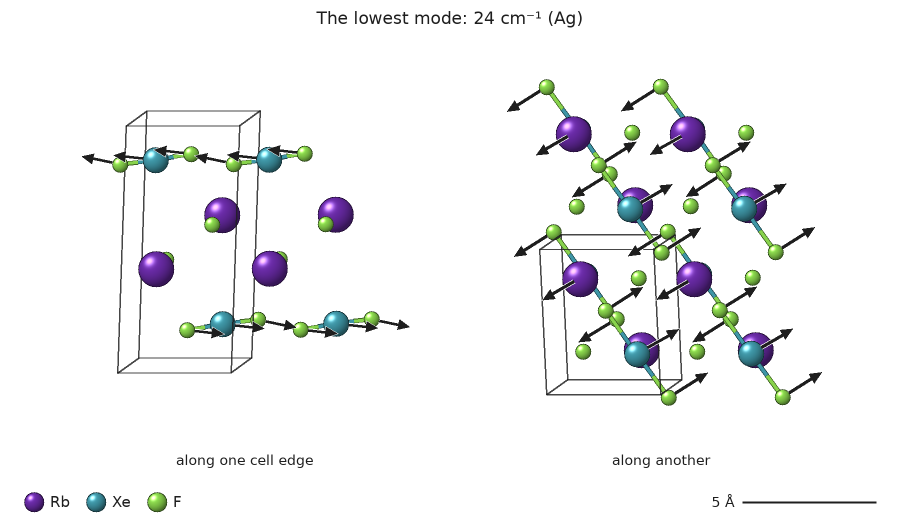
The lowest mode of polymorph S11 of RbXeF3, at 24 cm⁻¹ (Ag). Its kinetic energy and motion: Xe 76%, F 24%; shifts XeF₂ groups. The arrows give the atoms' displacements, much enlarged and seen along two edges of the cell. Those under 15% of the largest are left out.

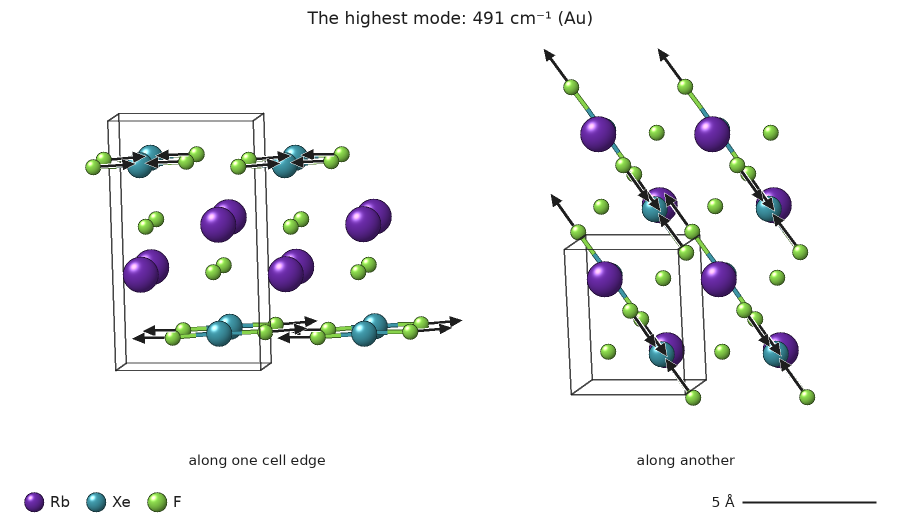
The highest mode of polymorph S11 of RbXeF3, at 491 cm⁻¹ (Au). Its kinetic energy and motion: F 100%; stretches Xe–F symmetrically. The arrows give the atoms' displacements, much enlarged and seen along two edges of the cell. Those under 15% of the largest are left out.

### Convergence and error bars

To test the settings, a mode was frozen in, by 0.03 Å for the atom that moves most, in both senses. The table has its normal coordinate Q in Å √amu, and the returned forces projected on it, in eV/(Å √amu). The frequency is 521.47 times the root of (F₋ − F₊)/2Q.

| Mode | k-mesh | Cutoff (eV) | Q | F₊ | F₋ | cm⁻¹ |
| --- | --- | --- | --- | --- | --- | --- |
| 180 cm⁻¹ (Au) | 6×4×3 | 500 | 0.24102 | -0.028769 | 0.028769 | 180.16 |
| 180 cm⁻¹ (Au) | 8×6×4 | 500 | 0.24102 | -0.028770 | 0.028770 | 180.17 |
| 180 cm⁻¹ (Au) | 6×4×3 | 650 | 0.24102 | -0.028757 | 0.028757 | 180.12 |
| 491 cm⁻¹ (Au) | 6×4×3 | 500 | 0.25507 | -0.226973 | 0.226973 | 491.92 |
| 491 cm⁻¹ (Au) | 8×6×4 | 500 | 0.25507 | -0.226975 | 0.226975 | 491.92 |
| 491 cm⁻¹ (Au) | 6×4×3 | 650 | 0.25507 | -0.226615 | 0.226615 | 491.53 |

So the mode at 180 cm⁻¹ (Au) moves by 0.00 for the finer mesh, 0.04 for the higher cutoff, 0.03 for freezing the mode in place of single atoms and 0.02 for the noise in the force constants, which add in quadrature to ±0.1 cm⁻¹.

So the mode at 491 cm⁻¹ (Au) moves by 0.00 for the finer mesh, 0.39 for the higher cutoff, 0.60 for freezing the mode in place of single atoms and 0.03 for the noise in the force constants, which add in quadrature to ±0.8 cm⁻¹.

The error bars are numerical, and rounded up. They leave out the functional's own error, which is usually the larger, and all effects of temperature.

### Against the learned potential

The search for structures calculated the same modes in its learned interatomic potential, which is neither PET-MAD nor PET-OMat, and returned the frequencies in the last column.

| Place | DFT (cm⁻¹) | Potential (cm⁻¹) |
| --- | --- | --- |
| 1 | 24 | 23 |
| 2 | 25 | 26 |
| 3 | 50 | 50 |
| 4 | 54 | 57 |
| 5 | 57 | 58 |
| 6 | 72 | 70 |
| 7 | 79 | 77 |
| 8 | 91 | 86 |
| 9 | 94 | 95 |
| 10 | 95 | 96 |
| 11 | 95 | 98 |
| 12 | 120 | 116 |
| 13 | 150 | 142 |
| 14 | 170 | 171 |
| 15 | 173 | 177 |
| 16 | 179 | 182 |
| 17 | 180 | 188 |
| 18 | 198 | 197 |
| 19 | 200 | 205 |
| 20 | 208 | 211 |
| 21 | 214 | 213 |
| 22 | 238 | 246 |
| 23 | 258 | 265 |
| 24 | 471 | 483 |
| 25 | 484 | 495 |
| 26 | 487 | 510 |
| 27 | 491 | 514 |

Paired in order of frequency, the learned potential's 27 optical modes differ from DFT's by 8 cm⁻¹ in root mean square, and by 23 at most. Above 100 cm⁻¹ the potential is 2.1% higher at the median. Its lowest is 23 cm⁻¹ and its highest 514. Each method is on its own relaxed cell.

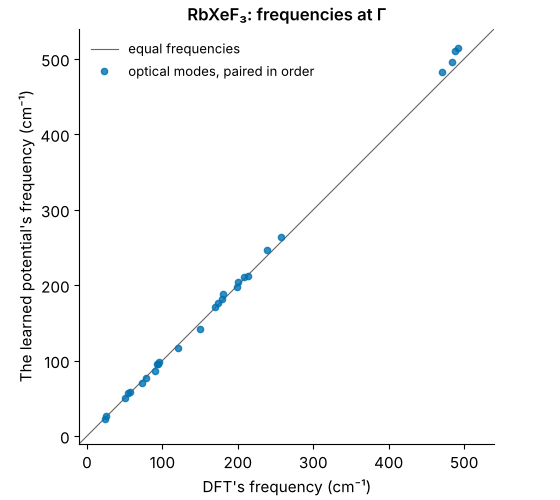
The optical frequencies at Γ of polymorph S11 of RbXeF3, in the learned potential against DFT, paired in order of frequency and not by symmetry. An imaginary frequency is drawn as negative.

```
Our DFT code, r²SCAN+rVV10, a relaxation of the cell and the atoms: 10 atoms (P-1 at rest), 6×4×3 k-points, 500 eV, 152 s on 16 CPU threads (Intel(R) Xeon(R) Processor @ 2.50GHz)
Our DFT code, r²SCAN+rVV10, the forces and stress at rest: 10 atoms (P-1 at rest), 6×4×3 k-points, 500 eV, 9 s on 16 CPU threads (Intel(R) Xeon(R) Processor @ 2.30GHz)
Our DFT code, r²SCAN+rVV10, the forces of a displaced cell: 10 atoms (P-1 at rest), 6×4×3 k-points, 500 eV, 19 s (median of 12 runs) on 16 CPU threads (Intel(R) Xeon(R) Processor @ 2.50GHz)
Our DFT code, r²SCAN+rVV10, the forces of a displaced cell: 10 atoms (P-1 at rest), 6×4×3 k-points, 500 eV, 8 s (median of 18 runs) on 16 CPU threads (Intel(R) Xeon(R) Processor @ 2.30GHz)
Our DFT code, r²SCAN+rVV10, the forces of a frozen mode: 10 atoms (P-1 at rest), 6×4×3 k-points, 500 eV, 7 s (median of 2 runs) on 16 CPU threads (Intel(R) Xeon(R) Processor)
Our DFT code, r²SCAN+rVV10, the forces of a frozen mode: 10 atoms (P-1 at rest), 6×4×3 k-points, 500 eV, 17 s (median of 2 runs) on 16 CPU threads (Intel(R) Xeon(R) Processor @ 2.50GHz)
Our DFT code, r²SCAN+rVV10, the forces of a frozen mode: 10 atoms (P-1 at rest), 8×6×4 k-points, 500 eV, 40 s (median of 4 runs) on 16 CPU threads (Intel(R) Xeon(R) Processor @ 2.50GHz)
Our DFT code, r²SCAN+rVV10, the forces of a frozen mode: 10 atoms (P-1 at rest), 6×4×3 k-points, 650 eV, 9 s (median of 2 runs) on 16 CPU threads (Intel(R) Xeon(R) Processor)
Our DFT code, r²SCAN+rVV10, the forces of a frozen mode: 10 atoms (P-1 at rest), 6×4×3 k-points, 650 eV, 27 s (median of 2 runs) on 16 CPU threads (Intel(R) Xeon(R) Processor @ 2.50GHz)
```

### Limits

Only Γ was calculated, so these modes say nothing of distortions that enlarge the cell. They are harmonic, at 0 K.

## Permittivity and Born charges: polymorph S11 of RbXeF3

### The electrons' response

A steady field polarises the electrons while the nuclei stay where they are. Density-functional perturbation theory gives that response, local fields included, here in r²SCAN in our DFT code, starting from a mesh of 5×4×2 k-points. The cell is the one that was relaxed for the vibrations, in r²SCAN+rVV10, and the axes are its Cartesian ones. The gap in this run is 2.33 eV.

It returned the following, as our script lays it out, with the sites numbered from 0 in the order F1, F2, F3, F4, F5, F6, Rb1, Rb2, Xe1, Xe2.

```
  ε∞ (high-frequency dielectric tensor):
        2.426320    -0.356818     0.003081
       -0.356818     2.530528     0.017471
        0.003081     0.017471     2.187547
  Born effective charges Z* (e; rows j = field, columns β = displacement):
    site 0:
         -1.284878    -0.005552    -0.014070
          0.024049    -1.197220    -0.007500
         -0.012877    -0.000042    -1.225599
    site 1:
         -1.284878    -0.005552    -0.014070
          0.024049    -1.197220    -0.007500
         -0.012877    -0.000042    -1.225599
    site 2:
         -1.057291     0.783699     0.015671
          0.709643    -1.493171    -0.015429
         -0.023259     0.027848    -0.584947
    site 3:
         -1.057291     0.783699     0.015671
          0.709643    -1.493171    -0.015429
         -0.023259     0.027848    -0.584947
    site 4:
         -1.067554     0.779016     0.017333
          0.697929    -1.468633    -0.010626
          0.056602    -0.063488    -0.584200
    site 5:
         -1.067554     0.779016     0.017333
          0.697929    -1.468633    -0.010626
          0.056602    -0.063488    -0.584200
    site 6:
          1.161808    -0.081521    -0.000825
         -0.080620     1.372007     0.005474
         -0.000969    -0.000363     1.180138
    site 7:
          1.161808    -0.081521    -0.000825
         -0.080620     1.372007     0.005474
         -0.000969    -0.000363     1.180138
    site 8:
          2.247915    -1.475641    -0.018109
         -1.351002     2.787018     0.028080
         -0.019497     0.036045     1.214608
    site 9:
          2.247915    -1.475641    -0.018109
         -1.351002     2.787018     0.028080
         -0.019497     0.036045     1.214608
  Z* charge neutrality: 0.00636489 e pre-enforcement
  ε∞ is read to err by 0.000812, Z* by 0.001578 e
```

This build chooses its own k-points for the field. Its relative estimates, times the values, put the error of ε∞ at 0.000812 and that of the charges at 0.00158 e.

The principal values of the electronic permittivity ε∞ are 2.115, 2.190 and 2.839, with a mean of 2.381. Their square roots, 1.454, 1.480 and 1.685, are the refractive indices well below the gap and above the vibrations.

### Born charges

A Born charge Z*(αβ) is the dipole along α that appears for each Å that the atom moves along β, which is also the force along β in a field along α. The charges have to sum to zero over the cell. Our DFT code's raw ones missed that by 0.0064 e, which it took off itself. The printed tensors come to the following in e, for one atom of each site:

| Site | Atoms | Mean | Principal values of the symmetric part |
| --- | --- | --- | --- |
| F1 | 2 | -1.236 | -1.29 -1.22 -1.20 |
| F3 | 2 | -1.045 | -2.05 -0.58 -0.50 |
| F5 | 2 | -1.040 | -2.04 -0.58 -0.50 |
| Rb1 | 2 | 1.238 | 1.13 1.18 1.40 |
| Xe1 | 2 | 2.083 | 1.08 1.21 3.96 |

The mean Born charges are -1.11 on F (nominally -1), +1.24 on Rb (nominally +1) and +2.08 on Xe (nominally +2). A Born charge differs from the ion's own charge because electrons shift along the bonds as their lengths change. The nominal charges are only those assumed for the formula, and needn't be the ions' own.

### The lattice's part

In a slow field the ions move too, along the modes that were calculated for the vibrations at Γ. A mode with the mass-weighted eigenvector e has the dipole p(α) = Σ Z*(αβ) e(β)/√m, summed over the atoms, and adds 4π(e²/4πε₀) p(α) p(β)/(V ω²) to the permittivity, where e²/4πε₀ = 14.400 eV Å.

For the mode that adds most, at 180 cm⁻¹ (Au), |p|² is 0.27303 e²/amu, ω² is 0.11933 eV/Å²/amu and V is 217.78 Å³. So it adds 4π × 14.400 × 0.27303/(217.78 × 0.11933) = 1.901 to the trace, or 0.634 to the mean. All the real modes that carry a dipole follow.

| cm⁻¹ | Symmetry | Dipole p (e/√amu) | Δε xx | yy | zz | yz | xz | xy | Mean |
| --- | --- | --- | --- | --- | --- | --- | --- | --- | --- |
| 25.0 | Au | -0.0181 0.0134 0.0027 | 0.118 | 0.065 | 0.003 | 0.013 | -0.018 | -0.087 | 0.062 |
| 56.8 | Au | -0.0290 0.0510 -0.0038 | 0.059 | 0.182 | 0.001 | -0.013 | 0.008 | -0.104 | 0.081 |
| 78.8 | Au | -0.0021 -0.0003 0.0685 | 0.000 | 0.000 | 0.171 | -0.001 | -0.005 | 0.000 | 0.057 |
| 94.6 | Au | -0.0038 -0.0063 -0.0598 | 0.000 | 0.001 | 0.090 | 0.010 | 0.006 | 0.001 | 0.031 |
| 120.2 | Au | 0.0549 -0.0184 -0.0151 | 0.047 | 0.005 | 0.004 | 0.004 | -0.013 | -0.016 | 0.019 |
| 173.3 | Au | -0.4696 -0.0714 0.0770 | 1.658 | 0.038 | 0.045 | -0.041 | -0.272 | 0.252 | 0.580 |
| 180.1 | Au | -0.0825 -0.0319 -0.5150 | 0.047 | 0.007 | 1.847 | 0.115 | 0.296 | 0.018 | 0.634 |
| 198.4 | Au | -0.0661 -0.3893 0.0281 | 0.025 | 0.870 | 0.005 | -0.063 | -0.011 | 0.148 | 0.300 |
| 208.4 | Au | 0.1553 -0.2312 0.0007 | 0.126 | 0.278 | 0.000 | -0.001 | 0.001 | -0.187 | 0.135 |
| 238.1 | Au | -0.0078 -0.0077 0.0724 | 0.000 | 0.000 | 0.021 | -0.002 | -0.002 | 0.000 | 0.007 |
| 470.9 | Au | 0.6493 -0.8319 -0.0163 | 0.430 | 0.705 | 0.000 | 0.014 | -0.011 | -0.550 | 0.378 |
| 491.3 | Au | 0.0185 -0.0303 0.0119 | 0.000 | 0.001 | 0.000 | 0.000 | 0.000 | -0.001 | 0.000 |

With ε∞, the static permittivity is:

```
 4.937  -0.882  -0.018
-0.882   4.684   0.051
-0.018   0.051   4.373
```

Its principal values are 3.92, 4.37 and 5.70, with a mean of 4.66, of which the lattice gives 49%. It is the value at fixed cell shape, harmonic and at 0 K.

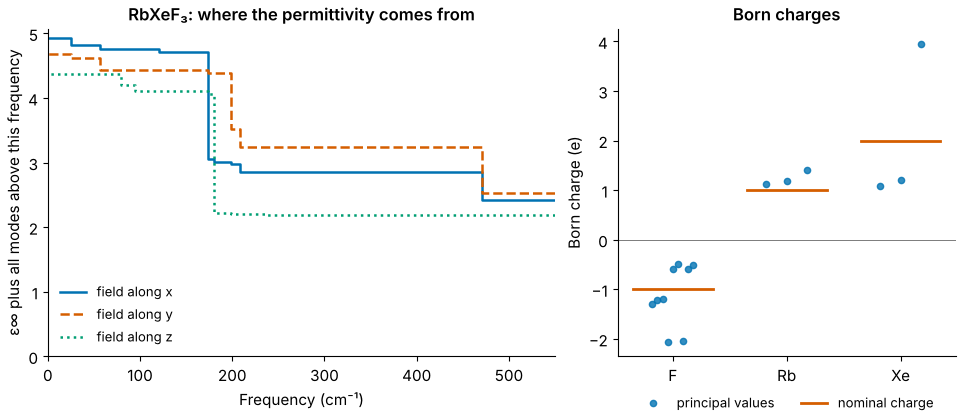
Left: the diagonal entries of the permittivity of polymorph S11 of RbXeF3, as ε∞ plus what each real polar mode adds, summed from the highest mode down, so that they reach the static values at zero frequency. Right: the three principal values of the Born charge of each site, by element.

### Longitudinal modes

A long longitudinal wave of polarisation carries its own field, which stiffens it. For a wave along the unit vector q, the dynamical matrix gains 4π(e²/4πε₀) (q·p)(q·p)′/(V q·ε∞·q) between any two polar modes. The table has the polar modes' frequencies in cm⁻¹, in order, without that field and for waves along each axis. A row needn't be one mode throughout, since the field mixes them.

| No field | q along x | q along y | q along z |
| --- | --- | --- | --- |
| 25.0 | 25.3 | 25.2 | 25.0 |
| 56.8 | 57.1 | 57.9 | 56.8 |
| 78.8 | 78.8 | 78.8 | 80.2 |
| 94.6 | 94.6 | 94.6 | 95.6 |
| 120.2 | 120.6 | 120.2 | 120.2 |
| 173.3 | 179.9 | 173.7 | 173.5 |
| 180.1 | 197.0 | 180.2 | 198.3 |
| 198.4 | 202.7 | 205.2 | 208.4 |
| 208.4 | 229.2 | 233.1 | 234.0 |
| 238.1 | 238.2 | 238.2 | 251.9 |
| 470.9 | 491.3 | 491.3 | 470.9 |
| 491.3 | 515.3 | 537.4 | 491.3 |

The Lyddane–Sachs–Teller relation checks the bookkeeping: the product of the squared frequencies with the field, over that without it, has to equal ε(0)/ε∞ along q. Along x the product is 2.035, and 4.937/2.426 = 2.035. Along y the product is 1.851, and 4.684/2.531 = 1.851. Along z the product is 1.999, and 4.373/2.188 = 1.999.

Over all directions the highest polar vibration reaches 562 cm⁻¹, against 491 without the field.

### Error bars

The response was calculated again on the same structure in HSE06, from a mesh of 4×3×2, to see how much rests on the functional. That run printed:

```
  ε∞ (high-frequency dielectric tensor):
        2.331033    -0.356439     0.001211
       -0.356439     2.478601     0.017380
        0.001211     0.017380     2.077392
  Born effective charges Z* (e; rows j = field, columns β = displacement):
    site 0:
        -1.27654    0.00034   -0.01199
         0.02637   -1.20535   -0.00772
        -0.01229    0.00071   -1.20859
    site 1:
        -1.27654    0.00034   -0.01199
         0.02637   -1.20535   -0.00772
        -0.01229    0.00071   -1.20859
    site 2:
        -1.08419    0.80430    0.01960
         0.73791   -1.54957   -0.01143
         0.00628   -0.00150   -0.59742
    site 3:
        -1.08419    0.80430    0.01960
         0.73791   -1.54957   -0.01143
         0.00628   -0.00150   -0.59742
    site 4:
        -1.09803    0.80108    0.01558
         0.72561   -1.52193   -0.01453
         0.03053   -0.03476   -0.59532
    site 5:
        -1.09803    0.80108    0.01558
         0.72561   -1.52193   -0.01453
         0.03053   -0.03476   -0.59532
    site 6:
         1.16370   -0.08109   -0.00133
        -0.08161    1.37809    0.00584
        -0.00088   -0.00004    1.18349
    site 7:
         1.16370   -0.08109   -0.00133
        -0.08161    1.37809    0.00584
        -0.00088   -0.00004    1.18349
    site 8:
         2.29507   -1.52463   -0.02186
        -1.40828    2.89877    0.02784
        -0.02363    0.03559    1.21784
    site 9:
         2.29507   -1.52463   -0.02186
        -1.40828    2.89877    0.02784
        -0.02363    0.03559    1.21784
  Z* charge neutrality: 1.137e-5 e pre-enforcement
```

Its mean ε∞ is 2.2957, and its Born charges differ from the first run's by at most 0.112 e. Our DFT code warns that this run's mesh is coarse for a field.

The mean of ε∞ is 2.38 ± 0.01. Worked out again, it changes by 0.001 with ε∞ raised by the program's estimate of its error. With the field's response in HSE06 instead it is 2.30, which the error bar leaves out.

The mean static permittivity is 4.66 ± 0.01. Worked out again, it changes by 0.002 with every frequency raised by 0.03%, as the tests moved the first frozen mode, with its noise added in quadrature; by 0.003 with the Born charges raised by the program's estimate of their error; by 0.001 with ε∞ raised by the program's estimate of its error. In quadrature those give 0.004. With the field's response in HSE06 instead it is 4.60, which the error bar leaves out.

The error bars are numerical, and rounded up. They leave out the functional's own error, which is usually the larger, and all effects of temperature.

```
Our DFT code, r²SCAN, ε∞ and the Born charges: 10 atoms (P-1 at rest), 5×4×2 k-points, 500 eV, 14 s on 16 CPU threads (Intel(R) Xeon(R) Processor @ 2.30GHz)
Our DFT code, HSE06, ε∞ and the Born charges: 10 atoms (P-1 at rest), 4×3×2 k-points, 500 eV, 5.6 min on 16 CPU threads (Intel(R) Xeon(R) Processor @ 2.30GHz)
```

### Limits

The static value is harmonic, at 0 K and fixed cell shape, and leaves out any conduction by ions or electrons.

## Infrared spectrum and reflectivity: polymorph S11 of RbXeF3

### The lines

A vibration absorbs infrared light if it moves charge. Its dipole p is the sum over the atoms of the Born charge times the mass-weighted eigenvector over the root of the mass. The modes are from r²SCAN+rVV10 and the Born charges from r²SCAN, both in our DFT code. A line's strength, averaged over directions, is 974.88 |p|² in km/mol of cells, with p in e/√amu. For the strongest, at 471 cm⁻¹ (Au), that is 974.88 × 1.11396 = 1086.0 km/mol, or 543.0 for each of the cell's 2 formula units.

| cm⁻¹ | µm | Symmetry | Strength (km/mol per formula unit) | Share of all (%) | Share along x, y, z (%) | Kinetic energy and motion |
| --- | --- | --- | --- | --- | --- | --- |
| 25.0 | 399.9 | Au | 0.250 | 0.0 | 64 35 1 | Rb 51%, Xe 28%, F 21% |
| 56.8 | 176.1 | Au | 1.69 | 0.2 | 24 75 0 | Rb 50%, Xe 28%, F 22% |
| 78.8 | 126.8 | Au | 2.29 | 0.3 | 0 0 100 | Rb 42%, Xe 33%, F 24% |
| 94.6 | 105.7 | Au | 1.77 | 0.2 | 0 1 99 | F 91%; turns XeF₂ groups |
| 120.2 | 83.2 | Au | 1.75 | 0.2 | 84 9 6 | F 94%; turns XeF₂ groups |
| 173.3 | 57.7 | Au | 113 | 12.3 | 95 2 3 | F 83%, Rb 17% |
| 180.1 | 55.5 | Au | 133 | 14.6 | 2 0 97 | F 76%, Rb 22% |
| 198.4 | 50.4 | Au | 76.4 | 8.4 | 3 97 1 | F 80%; bends XeF₂ groups |
| 208.4 | 48.0 | Au | 37.8 | 4.1 | 31 69 0 | F 82% |
| 238.1 | 42.0 | Au | 2.62 | 0.3 | 1 1 98 | F 87%; bends XeF₂ groups |
| 470.9 | 21.2 | Au | 543 | 59.4 | 38 62 0 | F 77%, Xe 23%; stretches Xe–F out of phase |
| 491.3 | 20.4 | Au | 0.684 | 0.1 | 24 65 10 | F 100%; stretches Xe–F symmetrically |

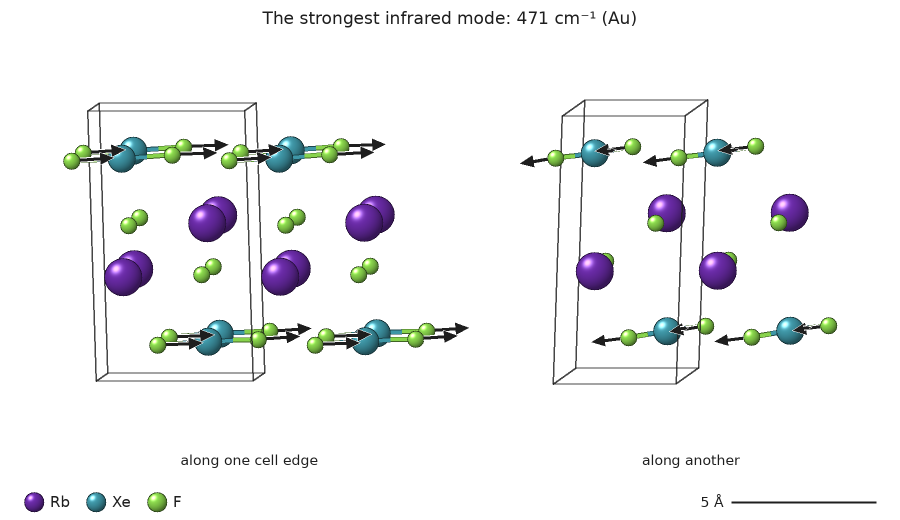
The strongest infrared mode of polymorph S11 of RbXeF3, at 471 cm⁻¹ (Au). Its kinetic energy and motion: F 77%, Xe 23%; stretches Xe–F out of phase. The arrows give the atoms' displacements, much enlarged and seen along two edges of the cell. Those under 15% of the largest are left out.

### The spectrum

A line's oscillator tensor is S(αβ) = 4π(e²/4πε₀) p(α) p(β)/V, with e²/4πε₀ = 14.400 eV Å and V = 217.78 Å³, times 521.47² to put it in cm⁻². With ε∞, from the permittivity's run, in the last row:

| cm⁻¹ | S xx | yy | zz | yz | xz | xy |
| --- | --- | --- | --- | --- | --- | --- |
| 25.0 | 74 | 41 | 2 | 8 | -11 | -55 |
| 56.8 | 190 | 589 | 3 | -43 | 25 | -335 |
| 78.8 | 1 | 0 | 1061 | -4 | -32 | 0 |
| 94.6 | 3 | 9 | 807 | 85 | 52 | 5 |
| 120.2 | 681 | 76 | 52 | 63 | -188 | -228 |
| 173.3 | 49818 | 1153 | 1338 | -1242 | -8164 | 7578 |
| 180.1 | 1538 | 231 | 59921 | 3717 | 9600 | 595 |
| 198.4 | 989 | 34239 | 178 | -2470 | -420 | 5818 |
| 208.4 | 5451 | 12082 | 0 | -38 | 26 | -8116 |
| 238.1 | 14 | 14 | 1186 | -127 | -127 | 14 |
| 470.9 | 95250 | 156383 | 60 | 3069 | -2395 | -122047 |
| 491.3 | 78 | 207 | 32 | -81 | 50 | -127 |
| ε∞ | 2.426 | 2.531 | 2.188 | 0.017 | 0.003 | -0.357 |

Each line is a damped oscillator, which adds S/(ω₀² − ω² − iγω) to ε∞. A harmonic calculation gives no γ, so for drawing and tabulating the curves it is set to 3 cm⁻¹ plus 2% of ω₀, which is a setting and not a result. The peaks' heights rest on that, and their areas don't. With the complex index N = √ε, the reflectivity at normal incidence is |(N − 1)/(N + 1)|² and the absorption coefficient is 4πω Im N, with ω in cm⁻¹. Where a line is strong enough for its longitudinal frequency to lie well above it compared with the damping, the real part of the permittivity along its polarisation is negative over much of the range between the two, so light of that polarisation is strongly reflected there (a reststrahlen band), with a peak reflectivity that depends on the assumed damping. The permittivity has off-diagonal entries, which mix the polarisations, so these curves from its diagonal are approximate.

| cm⁻¹ | ε xx (real, imaginary) | ε yy (real, imaginary) | ε zz (real, imaginary) | Reflectivity along x, y, z (%) | Mean absorption (cm⁻¹) |
| --- | --- | --- | --- | --- | --- |
| 8 | 4.96, 0.01 | 4.70, 0.01 | 4.38, 0.00 | 14.4 13.6 12.5 | 0.176 |
| 16 | 5.04, 0.04 | 4.75, 0.02 | 4.40, 0.01 | 14.7 13.8 12.6 | 1.11 |
| 24 | 5.25, 0.67 | 4.89, 0.37 | 4.44, 0.03 | 15.6 14.3 12.7 | 23.8 |
| 32 | 4.74, 0.07 | 4.64, 0.05 | 4.47, 0.02 | 13.7 13.4 12.8 | 4.39 |
| 40 | 4.91, 0.04 | 4.81, 0.05 | 4.55, 0.03 | 14.3 14.0 13.1 | 4.78 |
| 48 | 5.08, 0.07 | 5.10, 0.15 | 4.65, 0.04 | 14.8 14.9 13.4 | 11.7 |
| 56 | 5.24, 0.75 | 5.39, 2.23 | 4.80, 0.07 | 15.6 18.1 13.9 | 152 |
| 64 | 4.85, 0.10 | 3.96, 0.21 | 5.04, 0.11 | 14.1 11.0 14.7 | 26.8 |
| 72 | 5.06, 0.06 | 4.33, 0.07 | 5.61, 0.36 | 14.8 12.3 16.6 | 31.8 |
| 80 | 5.22, 0.07 | 4.50, 0.05 | 3.73, 2.41 | 15.3 12.9 14.8 | 209 |
| 88 | 5.40, 0.08 | 4.63, 0.05 | 4.65, 0.44 | 15.9 13.3 13.6 | 47.8 |
| 96 | 5.61, 0.10 | 4.72, 0.06 | 3.79, 1.43 | 16.5 13.7 12.1 | 159 |
| 104 | 5.89, 0.13 | 4.85, 0.05 | 4.44, 0.23 | 17.3 14.1 12.7 | 40.6 |
| 112 | 6.31, 0.23 | 4.99, 0.07 | 4.94, 0.17 | 18.6 14.6 14.4 | 47.3 |
| 120 | 6.42, 1.22 | 5.11, 0.19 | 5.35, 0.25 | 19.4 15.0 15.7 | 169 |
| 128 | 6.53, 0.35 | 5.24, 0.10 | 5.81, 0.23 | 19.2 15.4 17.1 | 73.3 |
| 136 | 7.38, 0.38 | 5.48, 0.11 | 6.44, 0.30 | 21.4 16.1 18.9 | 86.8 |
| 144 | 8.50, 0.57 | 5.77, 0.15 | 7.31, 0.44 | 24.0 17.0 21.2 | 126 |
| 152 | 10.34, 1.04 | 6.15, 0.20 | 8.64, 0.72 | 27.8 18.1 24.3 | 207 |
| 160 | 14.07, 2.54 | 6.72, 0.32 | 10.96, 1.39 | 34.0 19.7 29.0 | 408 |
| 168 | 23.82, 12.17 | 7.66, 0.68 | 15.96, 3.81 | 46.8 22.1 36.8 | 1272 |
| 176 | -17.38, 26.80 | 7.88, 1.37 | 26.67, 20.50 | 71.9 23.0 51.9 | 5217 |
| 184 | -8.92, 4.38 | 10.10, 1.72 | -22.52, 21.17 | 76.9 27.6 77.2 | 6558 |
| 192 | -3.39, 1.72 | 15.54, 6.10 | -10.49, 3.67 | 68.2 37.6 83.1 | 4779 |
| 200 | -1.11, 1.84 | -3.00, 21.68 | -5.68, 1.48 | 37.3 57.7 83.6 | 6038 |
| 208 | -0.76, 4.10 | -3.55, 10.90 | -3.37, 0.73 | 32.9 51.6 83.7 | 5366 |
| 216 | -1.64, 0.96 | -4.23, 2.41 | -2.03, 0.45 | 60.3 67.7 81.4 | 4429 |
| 224 | -0.44, 0.39 | -1.44, 0.87 | -1.13, 0.33 | 49.2 58.7 75.0 | 2853 |
| 232 | 0.24, 0.24 | -0.08, 0.47 | -0.41, 0.39 | 11.0 24.9 47.6 | 1409 |
| 240 | 0.69, 0.17 | 0.71, 0.30 | -0.53, 0.67 | 1.1 1.4 39.4 | 1115 |
| 248 | 1.02, 0.13 | 1.25, 0.21 | -0.17, 0.20 | 0.1 0.5 48.2 | 644 |
| 256 | 1.29, 0.10 | 1.63, 0.16 | 0.18, 0.12 | 0.4 1.6 15.7 | 265 |
| 264 | 1.50, 0.09 | 1.93, 0.13 | 0.42, 0.09 | 1.1 2.7 4.5 | 166 |
| 272 | 1.68, 0.07 | 2.17, 0.10 | 0.62, 0.07 | 1.7 3.7 1.5 | 126 |
| 280 | 1.83, 0.07 | 2.36, 0.09 | 0.77, 0.06 | 2.3 4.5 0.4 | 103 |
| 288 | 1.97, 0.06 | 2.53, 0.08 | 0.90, 0.05 | 2.8 5.2 0.1 | 88.9 |
| 296 | 2.09, 0.06 | 2.68, 0.08 | 1.01, 0.04 | 3.3 5.9 0.0 | 79.3 |
| 304 | 2.20, 0.05 | 2.82, 0.07 | 1.11, 0.04 | 3.8 6.4 0.1 | 72.8 |
| 312 | 2.30, 0.05 | 2.95, 0.07 | 1.19, 0.03 | 4.2 7.0 0.2 | 68.7 |
| 320 | 2.40, 0.05 | 3.07, 0.07 | 1.26, 0.03 | 4.6 7.5 0.3 | 66.4 |
| 328 | 2.49, 0.05 | 3.19, 0.07 | 1.33, 0.03 | 5.0 8.0 0.5 | 65.6 |
| 336 | 2.58, 0.05 | 3.30, 0.08 | 1.39, 0.02 | 5.4 8.4 0.7 | 66.2 |
| 344 | 2.67, 0.06 | 3.43, 0.08 | 1.44, 0.02 | 5.8 8.9 0.8 | 68.2 |
| 352 | 2.76, 0.06 | 3.55, 0.09 | 1.48, 0.02 | 6.2 9.4 1.0 | 71.7 |
| 360 | 2.86, 0.06 | 3.69, 0.10 | 1.52, 0.02 | 6.6 9.9 1.1 | 77.0 |
| 368 | 2.96, 0.07 | 3.83, 0.11 | 1.56, 0.01 | 7.0 10.5 1.2 | 84.2 |
| 376 | 3.07, 0.08 | 4.00, 0.13 | 1.60, 0.01 | 7.5 11.1 1.4 | 94.0 |
| 384 | 3.20, 0.09 | 4.18, 0.15 | 1.63, 0.01 | 8.0 11.8 1.5 | 107 |
| 392 | 3.34, 0.11 | 4.39, 0.17 | 1.66, 0.01 | 8.6 12.6 1.6 | 125 |
| 400 | 3.50, 0.13 | 4.65, 0.21 | 1.68, 0.01 | 9.2 13.4 1.7 | 149 |
| 408 | 3.70, 0.17 | 4.96, 0.27 | 1.71, 0.01 | 10.0 14.5 1.8 | 182 |
| 416 | 3.95, 0.21 | 5.35, 0.35 | 1.73, 0.01 | 11.0 15.8 1.9 | 230 |
| 424 | 4.27, 0.29 | 5.86, 0.47 | 1.75, 0.01 | 12.1 17.3 1.9 | 301 |
| 432 | 4.70, 0.41 | 6.56, 0.67 | 1.77, 0.01 | 13.7 19.4 2.0 | 415 |
| 440 | 5.33, 0.64 | 7.58, 1.05 | 1.79, 0.01 | 15.8 22.1 2.1 | 610 |
| 448 | 6.32, 1.13 | 9.19, 1.85 | 1.81, 0.01 | 19.0 26.0 2.2 | 993 |
| 456 | 8.01, 2.43 | 11.95, 3.99 | 1.82, 0.01 | 24.2 32.0 2.2 | 1905 |
| 464 | 10.33, 7.37 | 15.75, 12.09 | 1.84, 0.01 | 33.7 42.4 2.3 | 4902 |
| 472 | -0.71, 15.75 | -2.38, 25.85 | 1.85, 0.02 | 50.7 59.4 2.3 | 13128 |
| 480 | -5.32, 5.14 | -9.96, 8.43 | 1.86, 0.01 | 61.0 69.9 2.4 | 11896 |
| 488 | -2.96, 1.90 | -6.08, 3.13 | 1.87, 0.01 | 62.1 72.9 2.4 | 8882 |
| 496 | -1.54, 0.95 | -3.77, 1.56 | 1.88, 0.01 | 58.6 73.2 2.5 | 6809 |
| 504 | -0.69, 0.56 | -2.38, 0.92 | 1.89, 0.01 | 49.9 71.8 2.5 | 5187 |
| 512 | -0.13, 0.37 | -1.47, 0.60 | 1.90, 0.00 | 31.8 68.4 2.5 | 3752 |
| 520 | 0.25, 0.26 | -0.84, 0.42 | 1.91, 0.00 | 10.2 62.5 2.6 | 2570 |
| 528 | 0.54, 0.19 | -0.38, 0.31 | 1.92, 0.00 | 2.7 51.8 2.6 | 1755 |
| 536 | 0.76, 0.15 | -0.03, 0.24 | 1.93, 0.00 | 0.7 31.0 2.7 | 1028 |
| 544 | 0.93, 0.12 | 0.25, 0.19 | 1.94, 0.00 | 0.1 10.7 2.7 | 559 |
| 552 | 1.07, 0.10 | 0.47, 0.16 | 1.95, 0.00 | 0.1 3.6 2.7 | 373 |
| 560 | 1.19, 0.08 | 0.66, 0.13 | 1.96, 0.00 | 0.2 1.2 2.8 | 278 |
| 568 | 1.28, 0.07 | 0.81, 0.11 | 1.96, 0.00 | 0.4 0.4 2.8 | 219 |
| 576 | 1.37, 0.06 | 0.95, 0.09 | 1.97, 0.00 | 0.6 0.1 2.8 | 180 |
| 584 | 1.44, 0.05 | 1.06, 0.08 | 1.98, 0.00 | 0.8 0.1 2.9 | 151 |
| 592 | 1.50, 0.04 | 1.16, 0.07 | 1.98, 0.00 | 1.0 0.2 2.9 | 129 |
| 600 | 1.56, 0.04 | 1.25, 0.06 | 1.99, 0.00 | 1.2 0.3 2.9 | 112 |
| 608 | 1.61, 0.03 | 1.33, 0.06 | 2.00, 0.00 | 1.4 0.5 2.9 | 98.7 |
| 616 | 1.65, 0.03 | 1.40, 0.05 | 2.00, 0.00 | 1.6 0.7 2.9 | 87.7 |
| 624 | 1.69, 0.03 | 1.46, 0.04 | 2.01, 0.00 | 1.7 0.9 3.0 | 78.6 |
| 632 | 1.73, 0.03 | 1.52, 0.04 | 2.01, 0.00 | 1.9 1.1 3.0 | 71.0 |
| 640 | 1.76, 0.02 | 1.57, 0.04 | 2.02, 0.00 | 2.0 1.3 3.0 | 64.6 |
| 648 | 1.79, 0.02 | 1.61, 0.03 | 2.02, 0.00 | 2.1 1.4 3.0 | 59.0 |

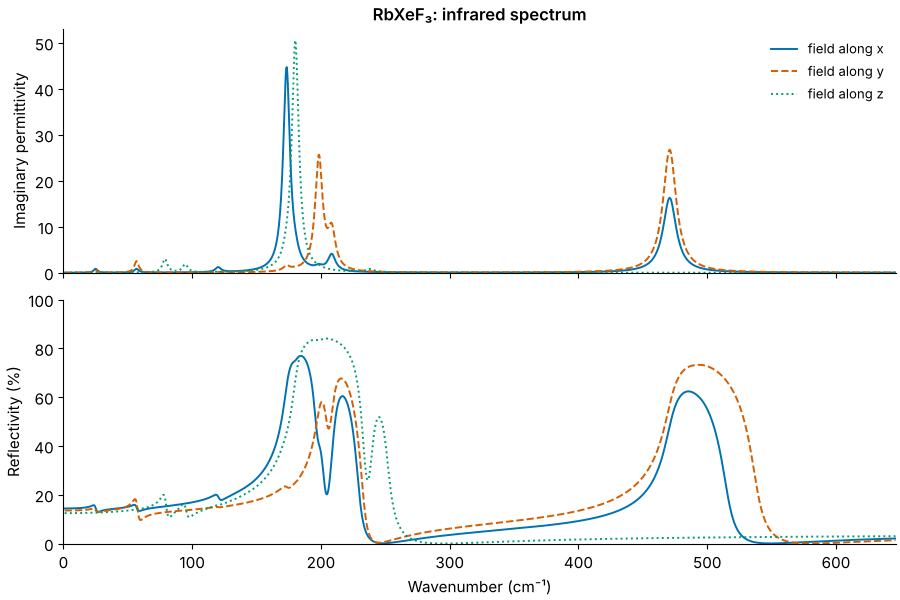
The imaginary permittivity (top) and the reflectivity at normal incidence (bottom) of polymorph S11 of RbXeF3, for light polarised along each Cartesian axis. Each line has an assumed width of 3 cm⁻¹ plus 2% of its frequency.

Without damping, the widest bands of negative permittivity are 471–515 cm⁻¹ along x; 471–537 cm⁻¹ along y; 180–234 cm⁻¹ along z.

### Error bars

The whole strength is 914 ± 2 km/mol per formula unit. Worked out again, it changes by 1.0 with the Born charges raised by the program's estimate of their error. With the field's response in HSE06 instead it is 953 km/mol per formula unit, which the error bar leaves out.

The error bars are numerical, and rounded up. They leave out the functional's own error, which is usually the larger, and all effects of temperature.

### Limits

Widths are assumed. Overtones, combinations, free carriers and the shifts that a powder's grains cause are left out.

## Phonon polaritons: polymorph S11 of RbXeF3

The modes are from r²SCAN+rVV10, and the response to a field from r²SCAN, in our DFT code.

Light and a polar vibration of the same frequency mix into a phonon polariton. Its wave vector is k = 2πν√ε(ν), where ε(ν) is ε∞ plus each mode's S/(ν₀² − ν²). The strengths S follow from the Born charges and the modes, and are printed in the log of the infrared spectrum.

With ε∞ of 2.426, 2.531 and 2.188 along x, y and z, and without damping, these give the following. A dash marks a negative permittivity, at which no wave travels. Only the diagonal is used, which is approximate in a crystal of this low symmetry.

| cm⁻¹ | ε xx | ε yy | ε zz | k/2π along x, y, z's fields (cm⁻¹) |
| --- | --- | --- | --- | --- |
| 10.4 | 4.97 | 4.71 | 4.38 | 23 23 22 |
| 20.4 | 5.21 | 4.85 | 4.42 | 47 45 43 |
| 30.4 | 4.66 | 4.59 | 4.46 | 66 65 64 |
| 40.4 | 4.92 | 4.82 | 4.55 | 90 89 86 |
| 50.4 | 5.18 | 5.36 | 4.69 | 115 117 109 |
| 60.4 | 4.56 | 3.16 | 4.91 | 129 107 134 |
| 70.4 | 5.02 | 4.28 | 5.50 | 158 146 165 |
| 80.4 | 5.23 | 4.51 | 0.62 | 184 171 63 |
| 90.4 | 5.46 | 4.67 | 5.25 | 211 195 207 |
| 100.4 | 5.76 | 4.79 | 3.99 | 241 220 200 |
| 110.4 | 6.23 | 4.96 | 4.85 | 276 246 243 |
| 120.4 | -6.58 | 3.66 | 4.39 | – 230 252 |
| 130.4 | 6.78 | 5.31 | 5.99 | 339 301 319 |
| 140.4 | 7.98 | 5.63 | 6.90 | 397 333 369 |
| 150.4 | 10.00 | 6.08 | 8.38 | 476 371 435 |
| 160.4 | 14.99 | 6.79 | 11.36 | 621 418 541 |
| 170.4 | 53.18 | 8.68 | 21.04 | 1243 502 782 |
| 180.4 | -32.49 | 6.59 | -625.03 | – 463 – |
| 190.4 | -4.45 | 15.77 | -13.73 | – 756 – |
| 200.4 | -1.79 | -36.36 | -5.93 | – – – |
| 210.4 | -7.39 | -18.09 | -2.97 | – – – |
| 220.4 | -1.00 | -2.72 | -1.52 | – – – |
| 230.4 | 0.10 | -0.36 | -0.50 | 72 – – |
| 240.4 | 0.69 | 0.71 | -1.36 | 199 202 – |
| 250.4 | 1.10 | 1.36 | -0.07 | 263 292 – |
| 260.4 | 1.41 | 1.80 | 0.31 | 309 349 146 |
| 270.4 | 1.64 | 2.12 | 0.58 | 347 394 205 |
| 280.4 | 1.84 | 2.37 | 0.78 | 380 432 247 |
| 290.4 | 2.00 | 2.58 | 0.94 | 411 466 281 |
| 300.4 | 2.15 | 2.76 | 1.07 | 440 499 310 |
| 310.4 | 2.28 | 2.92 | 1.18 | 469 530 337 |
| 320.4 | 2.40 | 3.07 | 1.27 | 496 562 361 |
| 330.4 | 2.52 | 3.22 | 1.35 | 524 593 383 |
| 340.4 | 2.63 | 3.37 | 1.41 | 552 625 405 |
| 350.4 | 2.75 | 3.53 | 1.47 | 581 658 425 |
| 360.4 | 2.87 | 3.70 | 1.53 | 610 693 445 |
| 370.4 | 3.00 | 3.89 | 1.57 | 641 730 464 |
| 380.4 | 3.15 | 4.10 | 1.61 | 675 770 483 |
| 390.4 | 3.32 | 4.36 | 1.65 | 711 815 502 |
| 400.4 | 3.52 | 4.68 | 1.68 | 751 866 520 |
| 410.4 | 3.79 | 5.09 | 1.71 | 799 926 537 |
| 420.4 | 4.14 | 5.66 | 1.74 | 855 1000 555 |
| 430.4 | 4.66 | 6.49 | 1.77 | 929 1096 572 |
| 440.4 | 5.50 | 7.85 | 1.79 | 1032 1234 589 |
| 450.4 | 7.13 | 10.53 | 1.81 | 1203 1461 606 |
| 460.4 | 11.86 | 18.28 | 1.84 | 1586 1968 624 |
| 470.4 | 212.83 | 348.22 | 1.98 | 6863 8778 662 |
| 480.4 | -8.38 | -14.97 | 1.86 | – – 655 |
| 490.4 | -2.84 | -5.81 | 1.91 | – – 678 |
| 500.4 | -1.17 | -3.18 | 1.89 | – – 687 |
| 510.4 | -0.29 | -1.73 | 1.90 | – – 704 |
| 520.4 | 0.24 | -0.87 | 1.91 | 254 – 720 |
| 530.4 | 0.59 | -0.30 | 1.93 | 408 – 736 |
| 540.4 | 0.84 | 0.11 | 1.94 | 497 179 752 |
| 550.4 | 1.04 | 0.42 | 1.95 | 560 356 768 |
| 560.4 | 1.19 | 0.66 | 1.96 | 610 454 784 |
| 570.4 | 1.31 | 0.85 | 1.97 | 652 526 800 |
| 580.4 | 1.41 | 1.01 | 1.97 | 688 582 816 |
| 590.4 | 1.49 | 1.14 | 1.98 | 721 630 831 |
| 600.4 | 1.56 | 1.25 | 1.99 | 750 671 847 |
| 610.4 | 1.62 | 1.35 | 2.00 | 777 708 863 |
| 620.4 | 1.68 | 1.43 | 2.00 | 803 742 878 |
| 630.4 | 1.72 | 1.50 | 2.01 | 828 773 894 |
| 640.4 | 1.77 | 1.57 | 2.02 | 851 802 909 |
| 650.4 | 1.80 | 1.63 | 2.02 | 873 829 925 |
| 660.4 | 1.84 | 1.68 | 2.03 | 895 855 940 |
| 670.4 | 1.87 | 1.72 | 2.03 | 916 880 956 |
| 680.4 | 1.89 | 1.77 | 2.04 | 937 904 971 |
| 690.4 | 1.92 | 1.81 | 2.04 | 957 928 987 |
| 700.4 | 1.94 | 1.84 | 2.05 | 976 950 1002 |

Where some of the whole tensor's principal values are negative and others positive the crystal is hyperbolic, and guides light on cones. These are the ranges over which the number of negative values stays the same, leaving out those narrower than 3 cm⁻¹:

| From (cm⁻¹) | To (cm⁻¹) | Signs |
| --- | --- | --- |
| 173 | 180 | one principal value negative |
| 180 | 198 | two negative |
| 199 | 208 | two negative |
| 208 | 224 | all three negative |
| 224 | 234 | two negative |
| 234 | 238 | one principal value negative |
| 238 | 249 | two negative |
| 471 | 562 | one principal value negative |

A flat face binds a surface polariton near where ε rises through −1, and a small sphere resonates where it rises through −2. Taking each axis as if it were isotropic, and leaving out crossings that lie within 1 cm⁻¹ of a mode with strength along that axis:

| Axis | ε = −1 (cm⁻¹) | ε = −2 (cm⁻¹) |
| --- | --- | --- |
| x | 196, 201, 220, 502 | 195, 200, 216, 495 |
| y | 205, 227, 519 | 205, 223, 508 |
| z | 80, 225, 241 | 216, 240 |

With a break of under 0.5 cm⁻¹ taken as none, the widest band in which ε is under −1 is 470.9–501.9 cm⁻¹ along x, 470.9–518.6 cm⁻¹ along y and 180.1–225.4 cm⁻¹ along z. Such a band can end within 1 cm⁻¹ of a mode, and so at a crossing that the table leaves out.

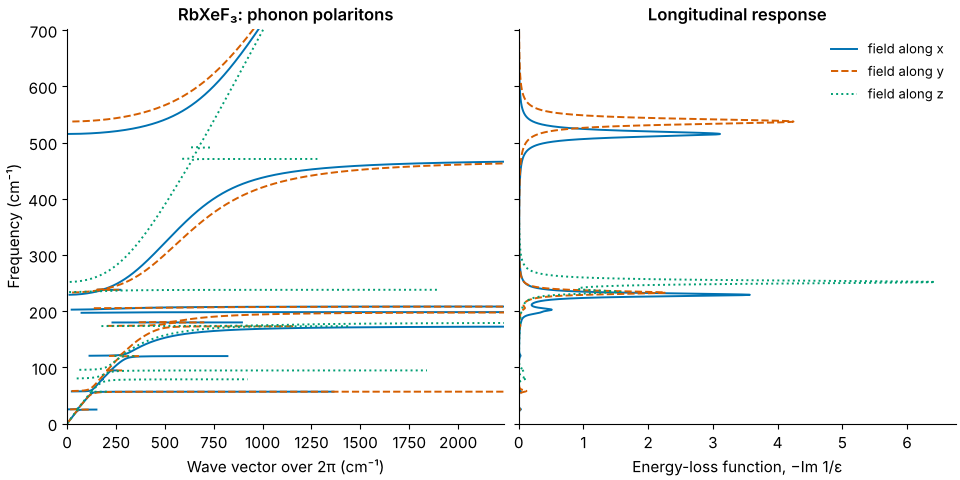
Left: the dispersion of light in polymorph S11 of RbXeF3, without damping, for a field along each Cartesian axis. No wave travels where a curve is missing. Right: the energy-loss function with the assumed widths, which peaks at the longitudinal frequencies.

The widest ranges over which it is hyperbolic without a break, on a grid with steps of 0.12 cm⁻¹, are 471–562, 173–208 and 224–252 cm⁻¹.

## Raman spectrum: polymorph S11 of RbXeF3

### The Raman tensors

A vibration scatters light if it changes the polarisability. The modes are from r²SCAN+rVV10. Third-order perturbation theory in r²SCAN, in our DFT code, gives how a shift of each atom changes the cell's polarisability. It also gives an estimate of its own error.

It returned these slopes of the polarisability in Å², for a shift of each atom along each axis, and 0.0278 Å² as its estimate of any one's error. They were then made to sum to zero over the atoms, and averaged over the symmetry.

| Atom | Shift | xx | yy | zz | yz | xz | xy |
| --- | --- | --- | --- | --- | --- | --- | --- |
| F1 | x | -0.0830 | -0.0334 | -0.0006 | 0.1583 | -0.0021 | -0.0065 |
| F1 | y | 0.0156 | 0.0065 | 0.0039 | -0.1728 | 0.4118 | -0.0107 |
| F1 | z | -0.1659 | -0.1296 | -0.0592 | -0.0351 | 0.0741 | 0.2097 |
| F2 | x | 0.0830 | 0.0334 | 0.0006 | -0.1583 | 0.0021 | 0.0065 |
| F2 | y | -0.0156 | -0.0065 | -0.0039 | 0.1728 | -0.4118 | 0.0107 |
| F2 | z | 0.1659 | 0.1296 | 0.0592 | 0.0351 | -0.0741 | -0.2097 |
| F3 | x | -5.6029 | -3.2324 | -2.9870 | -0.0051 | -0.7972 | 3.4161 |
| F3 | y | 4.9750 | 7.5907 | 3.8477 | -0.1194 | 0.7476 | -4.1385 |
| F3 | z | 0.3645 | -0.2773 | 0.0881 | 2.1011 | -1.7530 | 0.0543 |
| F4 | x | 5.6029 | 3.2324 | 2.9870 | 0.0051 | 0.7972 | -3.4161 |
| F4 | y | -4.9750 | -7.5907 | -3.8477 | 0.1194 | -0.7476 | 4.1385 |
| F4 | z | -0.3645 | 0.2773 | -0.0881 | -2.1011 | 1.7530 | -0.0543 |
| F5 | x | -5.6123 | -3.1475 | -2.9719 | -0.0592 | 0.9578 | 3.5261 |
| F5 | y | 4.8780 | 7.3441 | 3.6121 | 0.1113 | -0.6260 | -4.0839 |
| F5 | z | -0.0021 | 0.2243 | 0.1677 | 1.8911 | -1.8564 | -0.1321 |
| F6 | x | 5.6123 | 3.1475 | 2.9719 | 0.0592 | -0.9578 | -3.5261 |
| F6 | y | -4.8780 | -7.3441 | -3.6121 | -0.1113 | 0.6260 | 4.0839 |
| F6 | z | 0.0021 | -0.2243 | -0.1677 | -1.8911 | 1.8564 | 0.1321 |
| Rb1 | x | -0.0202 | 0.0474 | 0.0733 | -0.1436 | -0.6481 | -0.0092 |
| Rb1 | y | 0.0384 | 0.0081 | 0.0261 | 0.6937 | 0.0256 | 0.0338 |
| Rb1 | z | 1.0940 | 0.9186 | 1.8945 | 0.0112 | 0.0754 | -0.2820 |
| Rb2 | x | 0.0202 | -0.0474 | -0.0733 | 0.1436 | 0.6481 | 0.0092 |
| Rb2 | y | -0.0384 | -0.0081 | -0.0261 | -0.6937 | -0.0256 | -0.0338 |
| Rb2 | z | -1.0940 | -0.9186 | -1.8945 | -0.0112 | -0.0754 | 0.2820 |
| Xe1 | x | 0.2558 | -0.0752 | -0.0839 | 0.1309 | 2.2255 | -0.1493 |
| Xe1 | y | -0.1098 | -0.0067 | -0.2538 | -0.4691 | -0.6629 | -0.1300 |
| Xe1 | z | 0.2302 | -0.7294 | -0.3987 | -0.1662 | -0.1429 | 0.1779 |
| Xe2 | x | -0.2558 | 0.0752 | 0.0839 | -0.1309 | -2.2255 | 0.1493 |
| Xe2 | y | 0.1098 | 0.0067 | 0.2538 | 0.4691 | 0.6629 | 0.1300 |
| Xe2 | z | -0.2302 | 0.7294 | 0.3987 | 0.1662 | 0.1429 | -0.1779 |

Summing over the atoms with a mode's eigenvector, over the roots of the masses, gives its Raman tensor, in Å²/√amu. A degenerate mode has one for each partner.

| cm⁻¹ | Symmetry | xx | yy | zz | yz | xz | xy |
| --- | --- | --- | --- | --- | --- | --- | --- |
| 23.6 | Ag | -0.015 | -0.004 | 0.016 | 0.005 | -0.068 | 0.030 |
| 50.4 | Ag | 0.044 | -0.052 | 0.000 | -0.061 | 0.183 | -0.018 |
| 54.4 | Ag | 0.007 | -0.008 | -0.009 | -0.211 | 0.148 | -0.010 |
| 72.4 | Ag | -0.148 | 0.286 | 0.098 | 0.017 | -0.002 | -0.008 |
| 90.7 | Ag | 0.659 | -0.607 | 0.123 | -0.151 | 0.166 | -0.193 |
| 93.5 | Ag | -0.264 | 0.083 | -0.236 | -0.008 | 0.072 | 0.059 |
| 95.0 | Ag | 0.295 | -0.378 | -0.041 | 0.043 | -0.162 | -0.091 |
| 149.6 | Ag | 0.148 | -0.179 | 0.047 | 0.855 | -0.766 | -0.016 |
| 169.9 | Ag | -0.134 | 0.025 | -0.097 | -0.018 | 0.008 | 0.010 |
| 179.4 | Ag | -0.005 | -0.004 | 0.014 | 0.027 | 0.011 | -0.005 |
| 199.6 | Ag | -0.011 | -0.013 | -0.039 | 0.061 | 0.146 | 0.015 |
| 213.7 | Ag | -0.001 | -0.022 | -0.011 | 0.230 | -0.180 | 0.012 |
| 257.9 | Ag | -0.038 | 0.203 | 0.022 | -0.047 | -0.032 | -0.085 |
| 484.2 | Ag | -1.066 | -1.151 | -0.673 | -0.031 | 0.521 | 0.813 |
| 487.5 | Ag | -3.160 | -3.454 | -2.084 | -0.013 | -0.170 | 2.321 |

### The lines of a powder

A powder sees only a tensor's mean a and its anisotropy γ, summed in squares over any partners. The activity, here for each primitive cell, is 45a² + 7γ², and the depolarisation ratio is 3γ²/(45a² + 4γ²), which is 0.75 unless the mode keeps the whole symmetry. For the strongest line, at 487 cm⁻¹ (Ag), a² = 8.4059 and γ² = 17.8055 Å⁴/amu, so 45a² + 7γ² = 502.90. A line's area is the activity times (ν₀ − ν)⁴ (n + 1)/ν, where ν₀ is the laser's 18,797 cm⁻¹ and n is the mode's occupation, here 0.107 at 300 K. As the share of the light that is sent straight back, this line's is 344 × 10⁻⁹ per cm and steradian.

| cm⁻¹ | Symmetry | a² | γ² | Activity (Å⁴/amu) | Depolarisation | Area (strongest = 100) | Kinetic energy and motion |
| --- | --- | --- | --- | --- | --- | --- | --- |
| 23.6 | Ag | 0 | 0.0173 | 0.121 | 0.75 | 4.6 | Xe 76%, F 24%; shifts XeF₂ groups |
| 50.4 | Ag | 0 | 0.119 | 0.837 | 0.75 | 7.4 | Rb 78%, F 18% |
| 54.4 | Ag | 0 | 0.200 | 1.40 | 0.75 | 10.8 | Xe 66%, F 24%; shifts XeF₂ groups |
| 72.4 | Ag | 0.0062 | 0.143 | 1.28 | 0.50 | 5.8 | Xe 80%; shifts XeF₂ groups |
| 90.7 | Ag | 0.0034 | 1.47 | 10.5 | 0.73 | 31.2 | F 79%, Rb 18%; turns XeF₂ groups |
| 93.5 | Ag | 0.0193 | 0.138 | 1.83 | 0.29 | 5.2 | Rb 83% |
| 95.0 | Ag | 0.0017 | 0.448 | 3.21 | 0.72 | 8.8 | Rb 65%, F 29% |
| 149.6 | Ag | 0 | 4.04 | 28.3 | 0.75 | 34.8 | F 96%; turns XeF₂ groups |
| 169.9 | Ag | 0.0047 | 0.0225 | 0.368 | 0.22 | 0.4 | F 94% |
| 179.4 | Ag | 0 | 0.0029 | 0.0206 | 0.74 | 0.0 | F 83%, Rb 16% |
| 199.6 | Ag | 0.0005 | 0.0764 | 0.555 | 0.70 | 0.4 | F 78%, Xe 20%; bends XeF₂ groups |
| 213.7 | Ag | 0.0001 | 0.256 | 1.80 | 0.75 | 1.2 | F 85% |
| 257.9 | Ag | 0.0039 | 0.0788 | 0.728 | 0.48 | 0.4 | F 88%; bends XeF₂ groups |
| 484.2 | Ag | 0.928 | 3.00 | 62.7 | 0.17 | 12.6 | F 79%, Xe 21%; stretches Xe–F out of phase |
| 487.5 | Ag | 8.41 | 17.8 | 503 | 0.12 | 100.0 | F 98%; stretches Xe–F symmetrically |

The Raman tensors are static ones, which hold for a laser well below the crystal's electronic transitions. On its k-mesh, r²SCAN+rVV10 gives a gap of 2.33 eV and a smallest direct gap of 2.57 eV. The r²SCAN run for the field gives a gap of 2.33 eV on its own mesh. HSE06 gives 3.75 eV, on the mesh of its run in a field. The laser's 2.33 eV lies within the range of these gaps, so the light may be absorbed, and the scattering may be resonant or nearly so.

These gaps are only a guide to where absorption starts, since semilocal functionals tend to make gaps too small, a k-mesh can miss the band edges, and excitons are left out. The modes' frequencies and symmetries don't depend on the laser, but the strengths are those of scattering far from resonance, and a spectrum measured with this laser may have different ones.

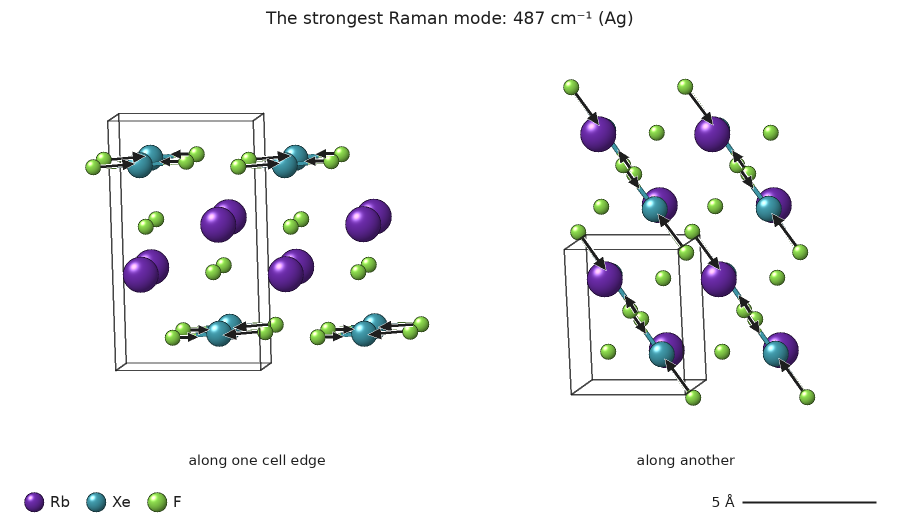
The strongest Raman mode of polymorph S11 of RbXeF3, at 487 cm⁻¹ (Ag). Its kinetic energy and motion: F 98%; stretches Xe–F symmetrically. The arrows give the atoms' displacements, much enlarged and seen along two edges of the cell. Those under 15% of the largest are left out.

With each line a Lorentzian of 6 cm⁻¹, an assumed width, the spectrum's peaks are as follows, in % of the tallest.

| cm⁻¹ | Height |
| --- | --- |
| 24 | 4.7 |
| 54 | 13.5 |
| 72 | 7.0 |
| 91 | 35.5 |
| 150 | 33.0 |
| 200 | 0.6 |
| 214 | 1.3 |
| 258 | 0.4 |
| 488 | 100.0 |

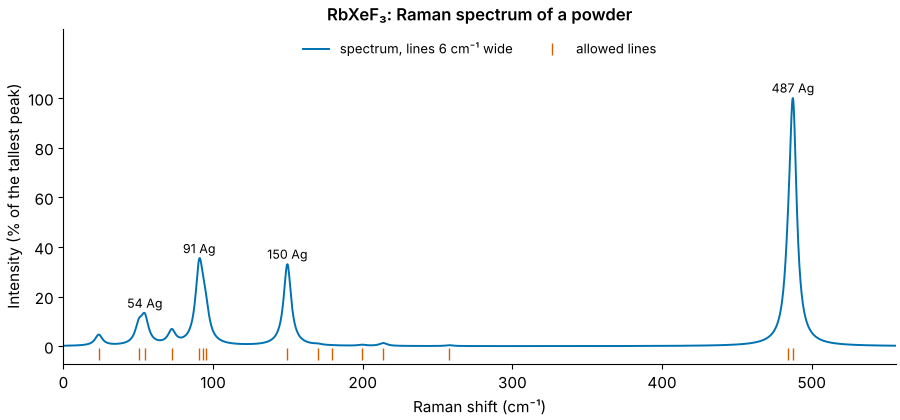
The Stokes Raman spectrum of a powder of polymorph S11 of RbXeF3, for a laser at 532 nm and 300 K, with resonance left out, with an assumed width of 6 cm⁻¹. The ticks mark every real line that symmetry allows.

### Error bars

The program's estimate of 0.0278 Å² is 0% of the largest slope, 7.59 Å². An area goes as a slope's square, so the strongest lines' areas are within about 1%, and weak lines' less well.

The error bars are numerical, and rounded up. They leave out the functional's own error, which is usually the larger, and all effects of temperature.

```
Our DFT code, r²SCAN, the Raman tensors by third-order perturbation theory: 10 atoms (P-1 at rest), 6×4×3 k-points, 500 eV, 6.2 min on 16 CPU threads (Intel(R) Xeon(R) Processor @ 2.50GHz)
```

### Limits

The polarisability is the static one. Widths are assumed, and overtones and longitudinal lines are left out.

## Raman spectra of a single crystal: polymorph S11 of RbXeF3

The modes are from r²SCAN+rVV10, and the response to a field from r²SCAN, in our DFT code.

A single crystal shows a mode's Raman tensor entry by entry. With the laser polarised along i and the analyser along j, a line's area goes as the square of the entry ij, summed over a degenerate mode's partners, times (ν₀ − ν)⁴ (n + 1)/ν, as in a powder. The tensors are those calculated for the Raman spectrum, in the Cartesian axes of the relaxed cell, and are printed in its log.

The largest area is that of the mode at 487 cm⁻¹ (Ag) in the geometry yy, where the squared entry is 11.9273 Å⁴/amu. With that as 100, at 532 nm and 300 K, the areas are:

| cm⁻¹ | Symmetry | xx | yy | zz | yz | xz | xy |
| --- | --- | --- | --- | --- | --- | --- | --- |
| 23.6 | Ag | 0.4 | 0.0 | 0.4 | 0.0 | 7.4 | 1.4 |
| 50.4 | Ag | 0.7 | 1.0 | 0.0 | 1.4 | 12.5 | 0.1 |
| 54.4 | Ag | 0.0 | 0.0 | 0.0 | 14.5 | 7.1 | 0.0 |
| 72.4 | Ag | 4.2 | 15.6 | 1.8 | 0.1 | 0.0 | 0.0 |
| 90.7 | Ag | 54.5 | 46.3 | 1.9 | 2.9 | 3.5 | 4.7 |
| 93.5 | Ag | 8.3 | 0.8 | 6.6 | 0.0 | 0.6 | 0.4 |
| 95.0 | Ag | 10.1 | 16.5 | 0.2 | 0.2 | 3.0 | 1.0 |
| 149.6 | Ag | 1.1 | 1.7 | 0.1 | 37.9 | 30.4 | 0.0 |
| 169.9 | Ag | 0.8 | 0.0 | 0.4 | 0.0 | 0.0 | 0.0 |
| 179.4 | Ag | 0.0 | 0.0 | 0.0 | 0.0 | 0.0 | 0.0 |
| 199.6 | Ag | 0.0 | 0.0 | 0.0 | 0.1 | 0.7 | 0.0 |
| 213.7 | Ag | 0.0 | 0.0 | 0.0 | 1.5 | 0.9 | 0.0 |
| 257.9 | Ag | 0.0 | 0.9 | 0.0 | 0.0 | 0.0 | 0.2 |
| 484.2 | Ag | 9.6 | 11.2 | 3.8 | 0.0 | 2.3 | 5.6 |
| 487.5 | Ag | 83.7 | 100.0 | 36.4 | 0.0 | 0.2 | 45.2 |

The Raman tensors are static ones, which hold for a laser well below the crystal's electronic transitions. On its k-mesh, r²SCAN+rVV10 gives a gap of 2.33 eV and a smallest direct gap of 2.57 eV. The r²SCAN run for the field gives a gap of 2.33 eV on its own mesh. HSE06 gives 3.75 eV, on the mesh of its run in a field. The laser's 2.33 eV lies within the range of these gaps, so the light may be absorbed, and the scattering may be resonant or nearly so.

These gaps are only a guide to where absorption starts, since semilocal functionals tend to make gaps too small, a k-mesh can miss the band edges, and excitons are left out. The modes' frequencies and symmetries don't depend on the laser, but the strengths are those of scattering far from resonance, and a spectrum measured with this laser may have different ones.

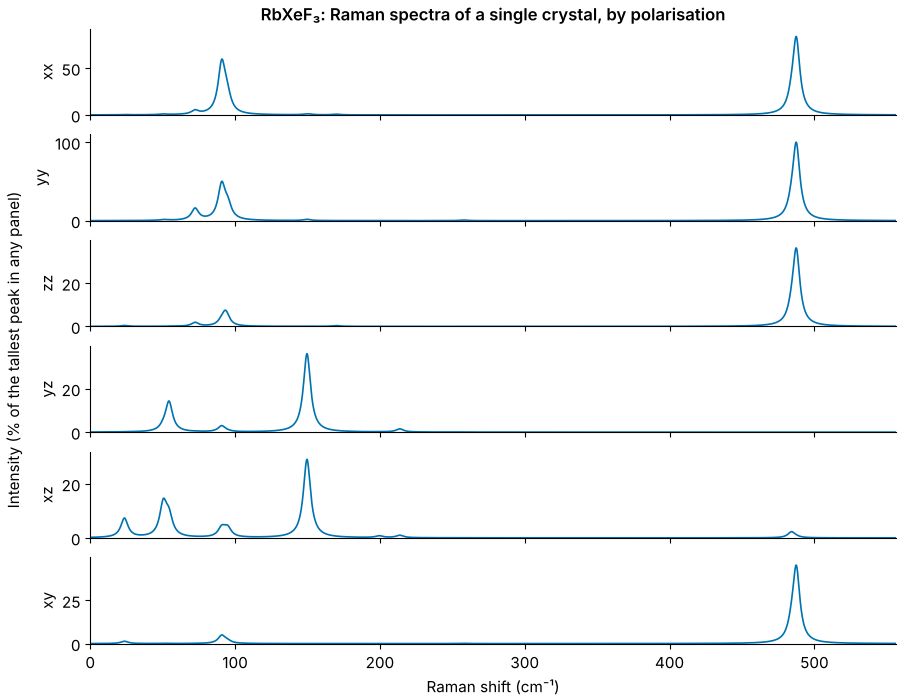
The Raman spectra of a single crystal of polymorph S11 of RbXeF3 at 532 nm and 300 K, with resonance left out. Each panel's two letters are the Cartesian axes along which the incoming and the scattered light are polarised, and each has its own scale. Lines are drawn 6 cm⁻¹ wide.

## Isotope shifts of the vibrations: polymorph S11 of RbXeF3

The modes are from r²SCAN+rVV10, in our DFT code.

Changing an isotope changes the masses and leaves the force constants alone, so the shifts show which atoms each line belongs to. The dynamical matrix was built again from the force constants that were calculated for the vibrations at Γ, with each of the elements below in turn given another mass, and modes were paired by the overlap of their eigenvectors. A star marks a pair whose squared overlap is under 0.7, where the new mass mixes neighbouring modes and the shift means little. The masses are physical constants.

| Element | Usual mass (amu) | Substituted mass (amu) |
| --- | --- | --- |
| Rb | 85.468 | 86.909 |

| cm⁻¹ | Symmetry | Rb's share (%), and shift with ⁸⁷Rb (cm⁻¹) |
| --- | --- | --- |
| 23.6 | Ag | 0, 0.00 |
| 25.0 | Au | 51, -0.11 |
| 50.4 | Ag | 78, -0.33 |
| 54.4 | Ag | 10, -0.04 |
| 56.8 | Au | 50, -0.24 |
| 72.4 | Ag | 6, -0.04 |
| 78.8 | Au | 42, -0.28 |
| 90.7 | Ag | 18, -0.16 |
| 93.5 | Ag | 83, -0.65 |
| 94.6 | Au | 4, -0.03 |
| 95.0 | Ag | 65, -0.49 |
| 120.2 | Au | 3, -0.03 |
| 149.6 | Ag | 2, -0.03 |
| 169.9 | Ag | 5, -0.07 |
| 173.3 | Au | 17, -0.24 |
| 179.4 | Ag | 16, -0.24 |
| 180.1 | Au | 22, -0.32 |
| 198.4 | Au | 7, -0.12 |
| 199.6 | Ag | 2, -0.03 |
| 208.4 | Au | 10, -0.18 |
| 213.7 | Ag | 12, -0.22 |
| 238.1 | Au | 1, -0.02 |
| 257.9 | Ag | 2, -0.03 |
| 470.9 | Au | 0, 0.00 |
| 484.2 | Ag | 0, 0.00 |
| 487.5 | Ag | 0, 0.00 |
| 491.3 | Au | 0, 0.00 |

For a small change of mass, or a mode that the element dominates, and unless the mode mixes with a near one of its own symmetry, a shift is close to ω[√(1 − s(1 − m/m′)) − 1], where m and m′ are the two masses and s is the element's share of the kinetic energy. That is exact for a diatomic molecule, and for any mode to first order in the change of mass. For the mode at 94 cm⁻¹ (Ag) with ⁸⁷Rb that is 93.5 × [√(1 − 0.833 × 0.0166) − 1] = -0.65 cm⁻¹, against -0.65 from the whole matrix. The shifts are harmonic, and leave out the change of volume and the disorder of a mixture of isotopes.

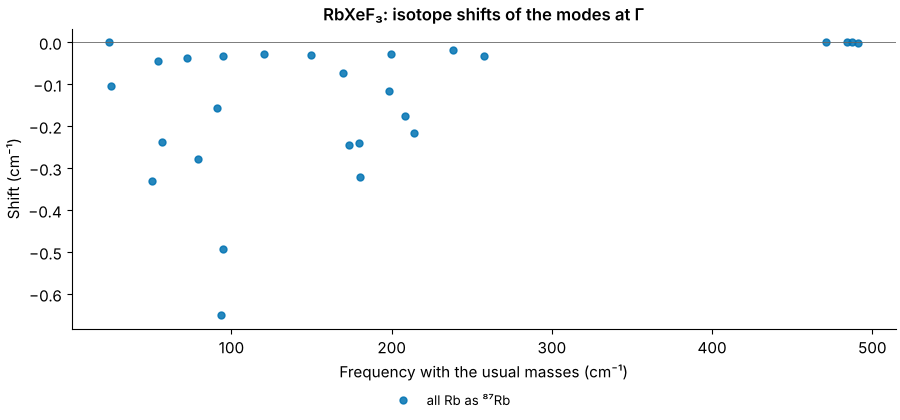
How far each real mode at Γ of polymorph S11 of RbXeF3 moves when all atoms of one element are given another isotope's mass.
